# Simulated properties of CeV3SbF20, polymorph F1

The nominal charges in CeV3SbF20 are Ce +3, V +4, Sb +5 and F -1. A structure search gave the polymorphs and their orderings their names. “The learned potential” is the interatomic potential of that search. Our DFT code, like VASP, is a plane-wave DFT code. r²SCAN+EpsX is a hybrid whose share of exact exchange is set by the crystal's calculated ε∞. These logs supplement a report on the compound, whose other calculations supply the inputs that aren't derived here.

F1-1, one ordering of polymorph F1, as partly relaxed in r²SCAN+rVV10 with no U, in fractional coordinates:
P1; a 5.479, b 9.684, c 13.346, α 83.8, β 83.1, γ 80.5
Ce 0.421 0.626 0.470
Ce 0.935 0.111 0.965
V 0.375 0.095 0.192
V 0.883 0.909 0.336
V 0.998 0.306 0.519
V 0.859 0.583 0.698
V 0.375 0.396 0.840
V 0.491 0.796 0.029
Sb 0.223 0.971 0.680
Sb 0.748 0.479 0.191
F 0.718 0.764 0.403
F 0.073 0.047 0.264
F 0.227 0.805 0.766
F 0.421 0.878 0.572
F 0.278 0.930 0.955
F 0.428 0.911 0.146
F 0.747 0.227 0.569
F 0.002 0.070 0.785
F 0.943 0.949 0.621
F 0.552 0.013 0.300
F 0.178 0.805 0.376
F 0.487 0.023 0.735
F 0.055 0.654 0.583
F 0.814 0.012 0.436
F 0.120 0.228 0.412
F 0.214 0.154 0.598
F 0.267 0.418 0.491
F 0.305 0.259 0.230
F 0.897 0.843 0.219
F 0.586 0.596 0.621
F 0.107 0.297 0.877
F 0.676 0.487 0.806
F 0.750 0.312 0.275
F 0.960 0.396 0.085
F 0.793 0.456 0.458
F 0.955 0.403 0.645
F 0.244 0.718 0.084
F 0.513 0.576 0.292
F 0.479 0.456 0.124
F 0.147 0.541 0.767
F 0.578 0.249 0.909
F 0.002 0.536 0.250
F 0.674 0.130 0.115
F 0.296 0.502 0.938
F 0.611 0.704 0.927
F 0.724 0.666 0.111
F 0.747 0.914 0.992
F 0.751 0.744 0.738
F 0.445 0.329 0.723
F 0.211 0.142 0.074
Ce has 7 F at 2.28–2.45 Å; V has 6 F at 1.69–2.02 Å; Sb has 6 F at 1.86–1.99 Å.
By those neighbours, no two Ce share an anion; the V polyhedra share corners with one another and form chains; no two Sb share an anion. All the bonds between cations and anions together form sheets.

A calculation below may use another cell or other axes, or relax the structure again.

## Magnetism of CeV3SbF20, polymorph F1

These runs look for the magnetic ground state. They fix a Hubbard U, try several fillings of the open shells, and go on to compare spin orders where there are any to compare.

Starting structure, polymorph F1 (state F1-1), from a relaxation in r²SCAN+rVV10 that didn't meet its tolerances
atoms  volume (Å³ an atom)
50     13.814

Our DFT code, linear response in r²SCAN+U, polymorph F1, in a first state, with U in = Ce 4.0 eV, V 4.0 eV, cell repeated 1×1×1
Crystal: 50 atoms, lattice volume = 690.684 Å³
V (atom 40 and its equivalents): n₀ = 2.8061, χ₀ = -0.3091 eV⁻¹, χ = -0.1183 eV⁻¹, U = 5.217 eV
V (atom 41 and its equivalents): n₀ = 2.8392, χ₀ = -0.3058 eV⁻¹, χ = -0.1174 eV⁻¹, U = 5.245 eV
V (atom 42 and its equivalents): n₀ = 2.8350, χ₀ = -0.3073 eV⁻¹, χ = -0.1174 eV⁻¹, U = 5.261 eV
V (atom 43 and its equivalents): n₀ = 2.7985, χ₀ = -0.3128 eV⁻¹, χ = -0.1188 eV⁻¹, U = 5.221 eV
V (atom 44 and its equivalents): n₀ = 2.8391, χ₀ = -0.3080 eV⁻¹, χ = -0.1173 eV⁻¹, U = 5.275 eV
V (atom 45 and its equivalents): n₀ = 2.8359, χ₀ = -0.3059 eV⁻¹, χ = -0.1173 eV⁻¹, U = 5.252 eV
Ce (atom 48 and its equivalents): n₀ = 1.1308, χ₀ = -0.0264 eV⁻¹, χ = -0.0240 eV⁻¹, U = 3.812 eV
Ce (atom 49 and its equivalents): n₀ = 1.1323, χ₀ = -0.0276 eV⁻¹, χ = -0.0249 eV⁻¹, U = 3.952 eV

Our DFT code, linear response in r²SCAN+U, polymorph F1, in the lowest state of the search below, with U in = Ce 3.88 eV, V 5.25 eV, cell repeated 1×1×1
Crystal: 50 atoms, lattice volume = 690.684 Å³
V (atom 40 and its equivalents): n₀ = 2.7615, χ₀ = -0.2985 eV⁻¹, χ = -0.1167 eV⁻¹, U = 5.220 eV
V (atom 41 and its equivalents): n₀ = 2.7958, χ₀ = -0.2965 eV⁻¹, χ = -0.1160 eV⁻¹, U = 5.246 eV
V (atom 42 and its equivalents): n₀ = 2.7918, χ₀ = -0.2975 eV⁻¹, χ = -0.1159 eV⁻¹, U = 5.264 eV
V (atom 43 and its equivalents): n₀ = 2.7535, χ₀ = -0.3019 eV⁻¹, χ = -0.1171 eV⁻¹, U = 5.224 eV
V (atom 44 and its equivalents): n₀ = 2.7957, χ₀ = -0.2985 eV⁻¹, χ = -0.1159 eV⁻¹, U = 5.275 eV
V (atom 45 and its equivalents): n₀ = 2.7927, χ₀ = -0.2961 eV⁻¹, χ = -0.1158 eV⁻¹, U = 5.256 eV
Ce (atom 48 and its equivalents): n₀ = 1.1322, χ₀ = -0.0265 eV⁻¹, χ = -0.0241 eV⁻¹, U = 3.800 eV
Ce (atom 49 and its equivalents): n₀ = 1.1337, χ₀ = -0.0278 eV⁻¹, χ = -0.0250 eV⁻¹, U = 3.945 eV

U by element, polymorph F1. The U used comes from the state before the last search, as the mean over that element's sites, and the last column is how far it moves when recalculated in that search's lowest state
element  U used (eV)  from             change (eV)
Ce       3.88         linear response  -0.01
V        5.25         linear response  0.0

Occupation-matrix control in r²SCAN+U, polymorph F1, V with 1 electrons: 5 of 5 starts converged (the shell has 5 high-spin fillings), and the lowest 5 are listed
start            above lowest (eV an ion)  gap (eV)  moments (μB)
↑ xz, ↓ none     0.0000                    1.39      V |m| 0.77 to 0.79 Ce +0.94,+0.94
↑ yz, ↓ none     0.0000                    1.39      V |m| 0.77 to 0.79 Ce +0.94,+0.94
↑ x2-y2, ↓ none  0.0000                    1.39      V |m| 0.77 to 0.79 Ce +0.94,+0.94
↑ z2, ↓ none     0.0000                    1.39      V |m| 0.77 to 0.79 Ce +0.94,+0.94
↑ xy, ↓ none     0.2226                    1.45      V |m| 0.75 to 0.79 Ce +0.94,+0.94

Occupation-matrix control in r²SCAN+U, polymorph F1, Ce with 1 electrons: 11 of 11 starts converged (its two orbital bases give 11 distinct high-spin fillings), and the lowest 10 are listed.

start                above lowest (eV an ion)  gap (eV)  moments (μB)
↑ z(x2-y2), ↓ none   0.0000                    1.39      V |m| 0.77 to 0.79 Ce +0.94,+0.94
↑ yz2, ↓ none        0.0000                    1.39      V |m| 0.77 to 0.79 Ce +0.94,+0.94
↑ xz2, ↓ none        0.0000                    1.39      V |m| 0.77 to 0.79 Ce +0.94,+0.94
↑ y(z2-x2), ↓ none   0.0000                    1.38      V |m| 0.77 to 0.79 Ce +0.94,+0.94
↑ z3, ↓ none         0.0000                    1.39      V |m| 0.77 to 0.79 Ce +0.94,+0.94
↑ x(y2-z2), ↓ none   0.0000                    1.39      V |m| 0.77 to 0.79 Ce +0.94,+0.94
↑ x(x2-3y2), ↓ none  0.0000                    1.38      V |m| 0.77 to 0.79 Ce +0.94,+0.94
↑ xyz, ↓ none        0.1555                    1.17      V |m| 0.77 to 0.79 Ce +0.93,+0.93
↑ x3, ↓ none         0.1735                    1.07      V |m| 0.77 to 0.79 Ce +0.93,+0.93
↑ y3, ↓ none         0.1860                    1.04      V |m| 0.77 to 0.79 Ce +0.93,+0.93

U-ramping in r²SCAN+U, polymorph F1
share of U  E (eV)        gap (eV)
0           -76111.77873  0.125
0.1         -76109.23079  0.132
0.2         -76106.70436  0.142
0.4         -76101.77994  0.186
0.6         -76096.99188  0.418
0.8         -76092.31357  0.88
1           -76087.72773  1.386

The routes to the ground state at that U, polymorph F1. Each is named for its start, which the run is free to leave. The fillings tried have the nominal charge's count of electrons, or one within an electron of it. Where none of them beat the state that the search began with, an element's lowest filling is that state's
route                          E (eV)        gap (eV)  moments (μB)
lowest of all                  -76087.75614  1.393     V +0.77,-0.78,+0.77,-0.77,+0.78,+0.77 Ce -0.94,+0.94
each element's lowest filling  -76087.75212  1.385     V +0.77,+0.78,+0.77,+0.78,+0.79,+0.77 Ce +0.94,+0.94
Our code's search              -76087.75614  1.393     V +0.77,-0.78,+0.77,-0.77,+0.78,+0.77 Ce -0.94,+0.94
U-ramping                      -76087.72773  1.386     V +0.77,+0.78,+0.77,+0.78,+0.79,+0.77 Ce +0.94,+0.94

Unlike fillings after relaxation of the cell and atoms in r²SCAN+U+D4, polymorph F1. The spin orders are calculated on filling 2
state      atoms  volume (Å³ an atom)  space group  E (eV)        gap (eV)  moments (μB)
filling 1  50     14.281               P1           -76090.2014   1.99      V +0.77,+0.79,+0.78,+0.77,+0.79,+0.78 Ce +0.94,+0.94
filling 2  50     14.281               P1           -76090.20144  1.991     V +0.77,+0.79,+0.78,+0.77,+0.79,+0.78 Ce +0.94,+0.94
filling 3  50     14.281               P1           -76090.20144  1.991     V +0.77,+0.79,+0.78,+0.77,+0.79,+0.78 Ce +0.94,+0.94

The primitive cell to which the supercells and wavevectors below refer, and its spins, polymorph F1
a =   5.5537   0.0216   0.0068  (Å; length 5.554)
b =   1.6494   9.6303   0.0003  (Å; length 9.771)
c =   1.6392   1.2044  13.3614  (Å; length 13.515)
element  fractional position   moment (μB)
V        0.3733 0.0951 0.1905  +0.77
V        0.8789 0.9101 0.3366  +0.79
V        0.0053 0.3073 0.5187  +0.78
V        0.8581 0.5816 0.6972  +0.77
V        0.3734 0.3959 0.8406  +0.79
V        0.4952 0.7948 0.0273  +0.78
Ce       0.4207 0.6265 0.4698  +0.94
Ce       0.9337 0.1087 0.9630  +0.94

Collinear spin orders in r²SCAN+U, polymorph F1, with the occupation matrices held (which in tests changed such energies by up to about a third): the lowest 14 of 38, each against parallel spins in its own supercell (rows of the matrix on the primitive cell)
supercell    spins             above parallel (meV a primitive cell)  gap (eV)
100/010/001  uduududd          -6.168                                 1.99
100/010/001  uddduudu          -5.951                                 1.99
100/010/001  uduuduuu          -5.665                                 1.99
100/010/001  uddduuud          -5.494                                 1.99
100/010/001  ududuudu          -5.057                                 1.99
100/010/001  uduudduu          -5.048                                 1.99
100/010/001  udududdu          -4.541                                 1.99
100/011/002  uuuduuuddddudddu  -4.416                                 1.99
100/010/001  uddudddu          -4.335                                 1.99
110/020/001  udddduuuduuuuddd  -4.304                                 2.00
100/010/001  udududuu          -4.231                                 1.99
100/011/002  uuuduudddddudduu  -4.175                                 1.99
100/010/001  uddudduu          -4.092                                 1.99
100/011/002  uuuduuuudddudddd  -3.969                                 1.99

The order that is called the lowest from here on, polymorph F1
uduududd in 100/010/001

Our DFT code, HSE06, polymorph F1, the lowest order, run in supercell 100/010/001
Crystal: 50 atoms, lattice volume = 714.046 Å³
Magnetization: 0.0000 μB (206.0000 up, 206.0000 down)
Absolute magnetization: 8.9157 μB (∫|ρ↑−ρ↓|, with the PAW one-centre terms)
E sigma→0 (E₀):  -75965.825622 eV

Our DFT code, HSE06, polymorph F1, a rival (uddduudu in 100/010/001), run in supercell 100/010/001
Crystal: 50 atoms, lattice volume = 714.046 Å³
Magnetization: 0.0000 μB (206.0000 up, 206.0000 down)
Absolute magnetization: 8.9293 μB (∫|ρ↑−ρ↓|, with the PAW one-centre terms)
E sigma→0 (E₀):  -75965.824502 eV

That rival above the lowest order, polymorph F1. It is the closest among the orders that fit one supercell with the lowest, kept their moments before the hybrid and differ from it in the fitted pairs' alignments. The hybrid's difference is rounded to a hundredth of a meV
functional  meV a primitive cell
r²SCAN+U    0.217
HSE06       1.120

No Monte Carlo for polymorph F1, as the fit doesn't determine the couplings: it misses an order that is left out by over two fifths of the rms energy
range of the orders' energies, a spin, over k_B (K): 12.2

The lowest order after its own relaxation in r²SCAN+U+D4, polymorph F1
state         atoms  volume (Å³ an atom)  space group  E (eV)        gap (eV)  moments (μB)
lowest order  50     14.272               P1           -76090.20818  1.999     V +0.77,-0.79,+0.78,+0.77,-0.79,+0.78 Ce -0.94,-0.94



Our DFT code, the run with spin–orbit coupling, polymorph F1. Fully relativistic potentials give this energy a zero of its own.
r²SCAN+U gives a shell that isn't half full too little orbital moment, in an f shell by several times, so its orbital and total moments here are unreliable
Magnetization: |M| = 0.0183 μB,  M = (+0.0183, -0.0004, -0.0000) μB
E sigma→0 (E₀):  -76030.077914 eV
--- Hubbard shell moments (per corrected site; Tr N in electrons; μ in μ_B) ---
  shell 0 (V): Tr N=2.7568  μ_S=(+1.0329, +0.0001, -0.0001)  μ_L=(-0.0219, +0.0012, +0.0004)  μ=(+1.0110, +0.0013, +0.0003)
  shell 1 (V): Tr N=2.7829  μ_S=(-1.0599, +0.0001, -0.0001)  μ_L=(+0.0164, +0.0008, +0.0001)  μ=(-1.0435, +0.0008, -0.0001)
  shell 2 (V): Tr N=2.7834  μ_S=(+1.0381, -0.0001, -0.0000)  μ_L=(-0.0212, +0.0074, +0.0099)  μ=(+1.0169, +0.0073, +0.0099)
  shell 3 (V): Tr N=2.7552  μ_S=(+1.0332, -0.0001, +0.0002)  μ_L=(-0.0225, +0.0001, +0.0005)  μ=(+1.0107, +0.0000, +0.0007)
  shell 4 (V): Tr N=2.7849  μ_S=(-1.0636, -0.0001, +0.0001)  μ_L=(+0.0166, -0.0004, -0.0002)  μ=(-1.0470, -0.0005, -0.0001)
  (the other shells' lines are left out)

Our DFT code, high-frequency dielectric tensor by linear response in HSE06, polymorph F1, and the hybrid's share of exact exchange
  2.292   -0.006   -0.019
 -0.006    2.303    0.005
 -0.019    0.005    2.311
3 / trace = 3 / 6.906 = 0.434

On the structure relaxed in r2SCAN+EpsX+D4, polymorph F1 (50 atoms, P1, 13.957 Å³ an atom). The gaps are between the points of a coarse k-mesh, and so are upper limits
method and order                E (eV)        gap (eV)  net moment (μB)  moments (μB)
r2SCAN+EpsX+D4, lowest order    -76067.80855  6.055     0.0              V +0.73,-0.76,+0.74,+0.74,-0.75,+0.74 Ce -0.95,-0.95
r2SCAN+EpsX+D4, parallel spins  -76067.79176  6.053     8.0              V +0.74,+0.76,+0.74,+0.74,+0.76,+0.74 Ce +0.95,+0.95
HSE06+D4, lowest order          -75970.1862   2.253     0.0              V +0.71,-0.73,+0.72,+0.71,-0.73,+0.72 Ce -0.94,-0.94
runs in which some moments turned over or changed size, to under a third, and which so ended in another state than they started in: that relaxation; the first row; the third row
the first row thereby came back to the order in which that relaxation began

The lowest order's own cell after that relaxation, and its moments over 0.3 μB, polymorph F1. Some moments turned over or were lost in that relaxation, so this is no longer the lowest order
a =   5.5712  -0.0062  -0.0105  (Å; length 5.571)
b =   1.6070   9.4791  -0.0341  (Å; length 9.614)
c =   1.5972   1.1377  13.2053  (Å; length 13.350)
element  fractional position   moment (μB)
V        0.3707 0.0979 0.1932  +0.73
V        0.8805 0.9074 0.3351  -0.76
V        0.9983 0.3088 0.5211  +0.74
V        0.8640 0.5855 0.7002  +0.74
V        0.3797 0.3931 0.8383  -0.76
V        0.4933 0.7968 0.0294  +0.74
Ce       0.4221 0.6253 0.4712  -0.95
Ce       0.9316 0.1069 0.9643  +0.95

### Limits

An order is the lowest only among the collinear ones that were tried, and on the one state of the open shells that they started from. Any temperature is for classical spins with fitted couplings. For an open f shell that isn't half filled, those leave out the shell's large anisotropy, and the temperature is no prediction.

## Charges and bonding of CeV3SbF20 in polymorph F1

Values are for ordering F1-1 (P1) alone. It stands for 100% of this polymorph's weight at 300 K, which includes any orderings that have no DFT of their own.

Bader's analysis divides space at the surfaces across which the electron density has no gradient, so that each nucleus has a basin. The basins were found in the density of all electrons, rebuilt from the projector-augmented waves, with the weights of Yu and Trinkle in critic2. The smooth valence density was then added up in them, since a grid can't resolve the cusps at the nuclei.

The cell has 50 atoms, and these vectors in Å, which fix the axes x, y and z and all fractional coordinates: a₁ = (5.4791, 0.0000, 0.0000); a₂ = (1.5900, 9.5525, 0.0000); a₃ = (1.5965, 1.1914, 13.1963). The density is that of r²SCAN+rVV10 in VASP at 600 eV, on a 3×2×2 mesh of k-points, and is tabulated on a grid of 80×144×192 points. A Hubbard U − J of 3.7 eV on the d shell of V and 3.5 eV on the f shell of Ce is added, as calculated in VASP for this composition (for V chosen within the range tried to match HSE06's gap; for Ce chosen within the range tried to match HSE06's moment), and the structure is kept as it was relaxed, without a U and with the relaxation's own spins. The spins are in the lowest collinear order that was found for a cell of 50 atoms, with opposed sublattices.

```
       N       E                     dE             d eps       ncg     rms          rms(c)
DAV:   1    -0.463651645525E+03   -0.46365E+03   -0.68604E-03 14500   0.482E-01    0.829E-02
DAV:   2    -0.463651755578E+03   -0.11005E-03   -0.10807E-03 12740   0.161E-01    0.707E-02
DAV:   3    -0.463651762541E+03   -0.69623E-05   -0.95041E-05  7490   0.986E-02    0.610E-02
DAV:   4    -0.463651766791E+03   -0.42499E-05   -0.36213E-05  6660   0.107E-01    0.235E-02
DAV:   5    -0.463651769664E+03   -0.28733E-05   -0.28945E-05  6600   0.723E-02
   1 F= -.46365177E+03 E0= -.46365177E+03  d E =-.902697E-60  mag=    -0.0000
```

This is critic2's table, with the atoms in order of atomic number. Volumes are in bohr³, each of 0.14818 Å³. The last column has the valence electrons in each basin, and the columns cp, ncp and mult, which label the sites, aren't used. Nor are Pop and Lap, the sums of the whole density and its Laplacian, which the cusps spoil.

```
* Integrated atomic properties
# Integrable properties 1 to 4
# Id   cp   ncp   Name  Z   mult     Volume            Pop             Lap          electrons
  1    1    1      F    9   --   9.87101925E+01  9.66198747E+00 -3.82077878E-02  7.72008485E+00
  2    2    2      F    9   --   8.61165504E+01  9.69456696E+00 -7.88603449E-01  7.69697492E+00
  3    3    3      F    9   --   1.12211971E+02  9.89569210E+00  5.55494015E-01  7.68163545E+00
  4    4    4      F    9   --   1.11127765E+02  9.67704019E+00  9.89549469E-02  7.70795150E+00
  5    5    5      F    9   --   1.00918884E+02  9.70718606E+00  1.00925237E-01  7.71293260E+00
  6    6    6      F    9   --   8.74680825E+01  9.73988206E+00 -6.01546019E-01  7.71044100E+00
  7    7    7      F    9   --   1.06190298E+02  9.54284021E+00  4.01282967E-02  7.54489202E+00
  8    8    8      F    9   --   1.07542865E+02  9.78125087E+00 -3.88613621E-01  7.73516614E+00
  9    9    9      F    9   --   9.95014466E+01  9.60494664E+00  2.01613680E-01  7.66288470E+00
  10   10   10     F    9   --   9.59630285E+01  9.65816401E+00 -9.96019442E-02  7.68688664E+00
  11   11   11     F    9   --   1.05840465E+02  9.72419152E+00 -5.09698294E-02  7.71306992E+00
  12   12   12     F    9   --   1.12688799E+02  9.70163849E+00  2.00455675E-01  7.66314169E+00
  13   13   13     F    9   --   9.65122972E+01  9.70033484E+00  1.69120649E-02  7.71543988E+00
  14   14   14     F    9   --   1.10922576E+02  9.54082252E+00 -7.79635194E-02  7.55226824E+00
  15   15   15     F    9   --   1.09664315E+02  9.53994064E+00 -1.49420800E-01  7.54427660E+00
  16   16   16     F    9   --   9.65787658E+01  9.81234479E+00 -8.31158098E-02  7.71627629E+00
  17   17   17     F    9   --   1.07019889E+02  9.67860411E+00  1.22225767E-01  7.73526637E+00
  18   18   18     F    9   --   9.06662930E+01  9.45615040E+00 -8.41992661E-01  7.50089789E+00
  19   19   19     F    9   --   9.85551535E+01  9.57706442E+00 -1.08185590E-01  7.58353841E+00
  20   20   20     F    9   --   8.94550089E+01  9.83133452E+00  3.45235571E-01  7.71330099E+00
  21   21   21     F    9   --   9.89851376E+01  9.64904431E+00  2.01841789E-01  7.71632475E+00
  22   22   22     F    9   --   9.24403710E+01  9.76321931E+00 -1.15759822E-01  7.69263342E+00
  23   23   23     F    9   --   1.10627360E+02  9.94424565E+00  2.87980339E-01  7.68278546E+00
  24   24   24     F    9   --   1.11346246E+02  9.70588902E+00 -1.40609765E-01  7.69037961E+00
  25   25   25     F    9   --   9.53263620E+01  9.66482739E+00  2.22730190E-01  7.70711641E+00
  26   26   26     F    9   --   8.75389875E+01  9.72211433E+00 -3.16908609E-04  7.70392205E+00
  27   27   27     F    9   --   1.04660480E+02  9.47845300E+00  8.96940487E-02  7.54296434E+00
  28   28   28     F    9   --   1.03292364E+02  1.00416837E+01  7.34839927E-01  7.73226912E+00
  29   29   29     F    9   --   1.01631173E+02  9.64464517E+00  4.46042926E-01  7.66933965E+00
  30   30   30     F    9   --   8.94934642E+01  9.72923388E+00 -5.74012332E-02  7.68847534E+00
  31   31   31     F    9   --   1.07709355E+02  9.70089376E+00  7.79579011E-03  7.72110895E+00
  32   32   32     F    9   --   1.09991687E+02  9.78061570E+00 -6.40055060E-02  7.66948614E+00
  33   33   33     F    9   --   9.37758664E+01  9.83805313E+00  1.28373786E+00  7.71229209E+00
  34   34   34     F    9   --   1.12810298E+02  9.56006683E+00 -4.79527171E-01  7.54609794E+00
  35   35   35     F    9   --   1.14101994E+02  9.57404754E+00  3.29544488E-02  7.54739053E+00
  36   36   36     F    9   --   9.04717843E+01  9.72389709E+00  1.18821004E-01  7.71346903E+00
  37   37   37     F    9   --   1.09022385E+02  9.66397086E+00  1.65912459E-01  7.73544269E+00
  38   38   38     F    9   --   9.51630987E+01  9.50161102E+00  1.17853575E-01  7.50675565E+00
  39   39   39     F    9   --   1.01462331E+02  9.52432453E+00 -3.65066221E-01  7.57574589E+00
  40   40   40     F    9   --   9.06840158E+01  9.68955140E+00  3.18138879E-01  7.71172666E+00
  41   41   41     V    23  --   4.40853855E+01  2.14878757E+01  1.05126922E+00  1.04884294E+01
  42   42   42     V    23  --   4.44188899E+01  1.95732508E+01  2.84597788E-02  1.05072788E+01
  43   43   43     V    23  --   4.52467317E+01  2.09001587E+01 -8.48089511E-02  1.05177611E+01
  44   44   44     V    23  --   4.46036983E+01  2.13670290E+01 -2.16699472E-01  1.04876455E+01
  45   45   45     V    23  --   4.47547335E+01  2.13212114E+01  1.88418213E-01  1.05093185E+01
  46   46   46     V    23  --   4.48469048E+01  1.95260266E+01 -5.70954461E-02  1.05162692E+01
  47   47   47     Sb   51  --   5.69405598E+01  4.59119389E+01 -3.54098490E-01  1.16498093E+01
  48   48   48     Sb   51  --   5.67383431E+01  4.63607935E+01 -4.22352273E-01  1.16509125E+01
  49   49   49     Ce   58  --   1.16241893E+02  5.47305324E+01 -8.40968074E-01  9.55331740E+00
  50   50   50     Ce   58  --   1.18899425E+02  5.67810962E+01 -5.51505346E-01  9.55621125E+00
------------------------------------------------------------------------------------------------
  Sum                            4.66096597E+03  7.15386284E+02 -1.07545084E-11  4.12000005E+02
```

critic2 took 5.4 s, reading the grids included, with 16 threads (AMD EPYC).

The basins hold 412.000 of the cell's 412 valence electrons, and fill 690.68 of its 690.68 Å³. An atom's charge is the valence count that the calculation gives it, less the electrons N in its basin. Its radius is that of a sphere of the basin's volume.

The moments are sums of VASP's spin density in soft-edged spheres round the atoms, as large as can be without overlapping (radii V 0.77 Å, Ce 1.03 Å). They miss the spin between the spheres, so they can lie below VASP's projected moments.

| Site | Atoms | Fractional position | Valence | N | Charge (e) | Volume (Å³) | Radius (Å) | Moment in a sphere (μB) |
| --- | --- | --- | --- | --- | --- | --- | --- | --- |
| Ce1 | 1 | 0.421 0.626 0.470 | 12 | 9.553 | +2.447 | 17.23 | 1.60 | -0.94 |
| Ce2 | 1 | 0.935 0.111 0.965 | 12 | 9.556 | +2.444 | 17.62 | 1.61 | -0.94 |
| V1 | 1 | 0.375 0.095 0.192 | 13 | 10.488 | +2.512 | 6.53 | 1.16 | +0.76 |
| V2 | 1 | 0.883 0.909 0.336 | 13 | 10.507 | +2.493 | 6.58 | 1.16 | -0.76 |
| V3 | 1 | 0.998 0.306 0.519 | 13 | 10.518 | +2.482 | 6.70 | 1.17 | +0.75 |
| V4 | 1 | 0.859 0.583 0.698 | 13 | 10.488 | +2.512 | 6.61 | 1.16 | +0.76 |
| V5 | 1 | 0.375 0.396 0.840 | 13 | 10.509 | +2.491 | 6.63 | 1.17 | -0.76 |
| V6 | 1 | 0.491 0.796 0.029 | 13 | 10.516 | +2.484 | 6.65 | 1.17 | +0.75 |
| Sb1 | 1 | 0.223 0.971 0.680 | 15 | 11.650 | +3.350 | 8.44 | 1.26 | 0.00 |
| Sb2 | 1 | 0.748 0.479 0.191 | 15 | 11.651 | +3.349 | 8.41 | 1.26 | 0.00 |
| F1 | 1 | 0.718 0.764 0.403 | 7 | 7.720 | -0.720 | 14.63 | 1.52 | -0.01 |
| F2 | 1 | 0.073 0.047 0.264 | 7 | 7.697 | -0.697 | 12.76 | 1.45 | 0.00 |
| F3 | 1 | 0.227 0.805 0.766 | 7 | 7.682 | -0.682 | 16.63 | 1.58 | 0.00 |
| F4 | 1 | 0.421 0.878 0.572 | 7 | 7.708 | -0.708 | 16.47 | 1.58 | 0.00 |
| F5 | 1 | 0.278 0.930 0.955 | 7 | 7.713 | -0.713 | 14.95 | 1.53 | +0.01 |
| F6 | 1 | 0.428 0.911 0.146 | 7 | 7.710 | -0.710 | 12.96 | 1.46 | -0.01 |
| F7 | 1 | 0.747 0.227 0.569 | 7 | 7.545 | -0.545 | 15.74 | 1.55 | -0.02 |
| F8 | 1 | 0.002 0.070 0.785 | 7 | 7.735 | -0.735 | 15.94 | 1.56 | 0.00 |
| F9 | 1 | 0.943 0.949 0.621 | 7 | 7.663 | -0.663 | 14.74 | 1.52 | 0.00 |
| F10 | 1 | 0.552 0.013 0.300 | 7 | 7.687 | -0.687 | 14.22 | 1.50 | 0.00 |
| F11 | 1 | 0.178 0.805 0.376 | 7 | 7.713 | -0.713 | 15.68 | 1.55 | -0.01 |
| F12 | 1 | 0.487 0.023 0.735 | 7 | 7.663 | -0.663 | 16.70 | 1.59 | 0.00 |
| F13 | 1 | 0.055 0.654 0.583 | 7 | 7.715 | -0.715 | 14.30 | 1.51 | +0.01 |
| F14 | 1 | 0.814 0.012 0.436 | 7 | 7.552 | -0.552 | 16.44 | 1.58 | +0.04 |
| F15 | 1 | 0.120 0.228 0.412 | 7 | 7.544 | -0.544 | 16.25 | 1.57 | -0.02 |
| F16 | 1 | 0.214 0.154 0.598 | 7 | 7.716 | -0.716 | 14.31 | 1.51 | 0.00 |
| F17 | 1 | 0.267 0.418 0.491 | 7 | 7.735 | -0.735 | 15.86 | 1.56 | 0.00 |
| F18 | 1 | 0.305 0.259 0.230 | 7 | 7.501 | -0.501 | 13.44 | 1.47 | -0.05 |
| F19 | 1 | 0.897 0.843 0.219 | 7 | 7.583 | -0.583 | 14.60 | 1.52 | +0.04 |
| F20 | 1 | 0.586 0.596 0.621 | 7 | 7.713 | -0.713 | 13.26 | 1.47 | +0.01 |
| F21 | 1 | 0.107 0.297 0.877 | 7 | 7.716 | -0.716 | 14.67 | 1.52 | -0.01 |
| F22 | 1 | 0.676 0.487 0.806 | 7 | 7.693 | -0.693 | 13.70 | 1.48 | 0.00 |
| F23 | 1 | 0.750 0.312 0.275 | 7 | 7.683 | -0.683 | 16.39 | 1.58 | 0.00 |
| F24 | 1 | 0.960 0.396 0.085 | 7 | 7.690 | -0.690 | 16.50 | 1.58 | 0.00 |
| F25 | 1 | 0.793 0.456 0.458 | 7 | 7.707 | -0.707 | 14.13 | 1.50 | +0.01 |
| F26 | 1 | 0.955 0.403 0.645 | 7 | 7.704 | -0.704 | 12.97 | 1.46 | -0.01 |
| F27 | 1 | 0.244 0.718 0.084 | 7 | 7.543 | -0.543 | 15.51 | 1.55 | -0.02 |
| F28 | 1 | 0.513 0.576 0.292 | 7 | 7.732 | -0.732 | 15.31 | 1.54 | 0.00 |
| F29 | 1 | 0.479 0.456 0.124 | 7 | 7.669 | -0.669 | 15.06 | 1.53 | 0.00 |
| F30 | 1 | 0.147 0.541 0.767 | 7 | 7.689 | -0.689 | 13.26 | 1.47 | 0.00 |
| F31 | 1 | 0.578 0.249 0.909 | 7 | 7.721 | -0.721 | 15.96 | 1.56 | -0.01 |
| F32 | 1 | 0.002 0.536 0.250 | 7 | 7.670 | -0.670 | 16.30 | 1.57 | 0.00 |
| F33 | 1 | 0.674 0.130 0.115 | 7 | 7.712 | -0.712 | 13.90 | 1.49 | +0.01 |
| F34 | 1 | 0.296 0.502 0.938 | 7 | 7.546 | -0.546 | 16.72 | 1.59 | +0.04 |
| F35 | 1 | 0.611 0.704 0.927 | 7 | 7.547 | -0.547 | 16.91 | 1.59 | -0.01 |
| F36 | 1 | 0.724 0.666 0.111 | 7 | 7.713 | -0.713 | 13.41 | 1.47 | 0.00 |
| F37 | 1 | 0.747 0.914 0.992 | 7 | 7.735 | -0.735 | 16.16 | 1.57 | 0.00 |
| F38 | 1 | 0.751 0.744 0.738 | 7 | 7.507 | -0.507 | 14.10 | 1.50 | -0.05 |
| F39 | 1 | 0.445 0.329 0.723 | 7 | 7.576 | -0.576 | 15.04 | 1.53 | +0.04 |
| F40 | 1 | 0.211 0.142 0.074 | 7 | 7.712 | -0.712 | 13.44 | 1.47 | +0.01 |

For an error bar the charges were found again in r²SCAN+U with lighter settings: 500 eV, a 2×1×1 mesh, a grid of 72×120×160 points and no rVV10.

```
* Integrated atomic properties
# Integrable properties 1 to 4
# Id   cp   ncp   Name  Z   mult     Volume            Pop             Lap          electrons
  1    1    1      F    9   --   9.87299162E+01  9.59746397E+00  3.67161847E-02  7.71939486E+00
  2    2    2      F    9   --   8.63528850E+01  9.65620487E+00 -1.64473553E-01  7.69781405E+00
  3    3    3      F    9   --   1.12055966E+02  9.53802831E+00 -3.36117562E-01  7.68128698E+00
  4    4    4      F    9   --   1.10732562E+02  9.58928772E+00 -2.44445598E-01  7.70750794E+00
  5    5    5      F    9   --   1.00613444E+02  9.70581557E+00  3.06051645E-01  7.71192944E+00
  6    6    6      F    9   --   8.72684355E+01  9.61093580E+00  3.29401274E-02  7.70895018E+00
  7    7    7      F    9   --   1.06353826E+02  9.65199112E+00  2.94082252E-01  7.54293289E+00
  8    8    8      F    9   --   1.07139611E+02  9.62676778E+00  3.43997472E-01  7.73431659E+00
  9    9    9      F    9   --   9.98850413E+01  9.67961158E+00  4.94433425E-01  7.66441668E+00
  10   10   10     F    9   --   9.64136767E+01  9.65496015E+00  6.49594879E-02  7.68663200E+00
  11   11   11     F    9   --   1.06105800E+02  9.66843922E+00  3.71731852E-02  7.71415067E+00
  12   12   12     F    9   --   1.13191168E+02  9.63334326E+00  4.38657968E-01  7.66519559E+00
  13   13   13     F    9   --   9.63788916E+01  9.67826698E+00 -3.71285564E-01  7.71463571E+00
  14   14   14     F    9   --   1.09746256E+02  9.42631586E+00  1.33130742E-01  7.54789923E+00
  15   15   15     F    9   --   1.08780809E+02  9.53800976E+00  2.60184517E-02  7.54018421E+00
  16   16   16     F    9   --   9.63128069E+01  9.57993776E+00 -1.21490102E-01  7.71567549E+00
  17   17   17     F    9   --   1.07433056E+02  9.66976913E+00 -9.99203136E-01  7.73736864E+00
  18   18   18     F    9   --   9.06364179E+01  9.69626053E+00 -1.66616317E-01  7.49732357E+00
  19   19   19     F    9   --   9.82407978E+01  9.61466844E+00 -1.34805052E-01  7.57987128E+00
  20   20   20     F    9   --   8.94945445E+01  9.61475842E+00  1.00125689E-02  7.71399999E+00
  21   21   21     F    9   --   9.91087936E+01  9.61874586E+00  2.80478878E-02  7.71766114E+00
  22   22   22     F    9   --   9.32700023E+01  9.63986015E+00  1.43435193E-01  7.69306655E+00
  23   23   23     F    9   --   1.10672103E+02  9.69827922E+00  1.57566461E-01  7.68155952E+00
  24   24   24     F    9   --   1.11067478E+02  9.58484273E+00  1.39567450E-02  7.69010227E+00
  25   25   25     F    9   --   9.50217976E+01  9.73504072E+00  9.40709356E-02  7.70545603E+00
  26   26   26     F    9   --   8.73911058E+01  9.66667258E+00 -5.47766962E-01  7.70238919E+00
  27   27   27     F    9   --   1.04814120E+02  9.42612414E+00 -2.15415347E-01  7.54062851E+00
  28   28   28     F    9   --   1.03039492E+02  9.87814368E+00  4.91145768E-01  7.73237316E+00
  29   29   29     F    9   --   1.02152831E+02  9.62148243E+00 -9.11351119E-03  7.67193376E+00
  30   30   30     F    9   --   8.97541831E+01  9.63220978E+00  6.47160574E-02  7.68925466E+00
  31   31   31     F    9   --   1.07561611E+02  9.62458792E+00  2.47051201E-02  7.72009126E+00
  32   32   32     F    9   --   1.10403640E+02  9.73335178E+00  2.81143337E-01  7.67155526E+00
  33   33   33     F    9   --   9.37840266E+01  9.58524573E+00  6.80054767E-02  7.71301618E+00
  34   34   34     F    9   --   1.11714962E+02  9.57621112E+00 -1.32784887E-01  7.54178724E+00
  35   35   35     F    9   --   1.12452458E+02  9.44873453E+00  2.52024510E-01  7.54312000E+00
  36   36   36     F    9   --   9.02616839E+01  9.98576909E+00 -1.17512495E-02  7.71283942E+00
  37   37   37     F    9   --   1.09024835E+02  9.63746298E+00  1.02752131E-01  7.73663470E+00
  38   38   38     F    9   --   9.48850027E+01  9.58550898E+00 -3.19057441E-01  7.50216940E+00
  39   39   39     F    9   --   1.01352270E+02  9.49635949E+00  1.39491500E-01  7.57257728E+00
  40   40   40     F    9   --   9.04879169E+01  1.00228550E+01  2.38441175E-02  7.71052324E+00
  41   41   41     V    23  --   4.41460617E+01  1.95960570E+01 -2.31736320E-01  1.04941454E+01
  42   42   42     V    23  --   4.46197141E+01  1.99995207E+01 -9.97695752E-02  1.05146059E+01
  43   43   43     V    23  --   4.52959994E+01  2.19756343E+01  8.29821503E-02  1.05242202E+01
  44   44   44     V    23  --   4.47038424E+01  1.99369681E+01  1.66435070E-01  1.04935167E+01
  45   45   45     V    23  --   4.49210593E+01  1.92978504E+01 -8.90688982E-03  1.05159590E+01
  46   46   46     V    23  --   4.49189123E+01  1.91522152E+01 -4.57392857E-02  1.05230391E+01
  47   47   47     Sb   51  --   5.69560232E+01  4.60568460E+01 -6.53757010E-01  1.16490756E+01
  48   48   48     Sb   51  --   5.67539893E+01  4.45650971E+01 -2.18902747E-01  1.16495825E+01
  49   49   49     Ce   58  --   1.16495302E+02  5.52856621E+01  1.03412075E+00  9.55088212E+00
  50   50   50     Ce   58  --   1.19225538E+02  5.13175672E+01 -5.15384595E-01  9.55371443E+00
  51    --   --    ??   --  --   5.39297275E-01  2.96006392E-04  3.93489797E-03  2.95943462E-04
  52    --   --    ??   --  --   7.27099548E-01  2.49405441E-04  6.77808232E-02  2.49488495E-04
  53    --   --    ??   --  --   1.57691022E+00  4.79564670E-04  9.01902634E-02  4.79535675E-04
------------------------------------------------------------------------------------------------
  Sum                            4.66096597E+03  7.02812767E+02 -2.45274634E-12  4.11999991E+02
```

critic2 took 6.0 s, reading the grids included, with 16 threads (AMD EPYC).

Then they were found with those settings in the hybrid HSE06, with no U.

```
       N       E                     dE             d eps       ncg     rms          rms(c)
DAV:   1    -0.386920383245E+03   -0.38692E+03   -0.56244E+00  3272   0.177E+01    0.438E+00
DAV:   2    -0.387003935753E+03   -0.83553E-01   -0.74561E-01  3632   0.800E+00    0.293E+00
DAV:   3    -0.387013331160E+03   -0.93954E-02   -0.13447E-01  3704   0.330E+00    0.226E+00
DAV:   4    -0.387016320612E+03   -0.29895E-02   -0.35383E-02  3400   0.172E+00    0.167E+00
DAV:   5    -0.387016184900E+03    0.13571E-03   -0.89799E-03  2432   0.999E-01    0.128E+00
DAV:   6    -0.387015762925E+03    0.42197E-03   -0.16115E-03  1312   0.614E-01    0.955E-01
DAV:   7    -0.387015508773E+03    0.25415E-03   -0.10156E-03  1232   0.436E-01    0.714E-01
DAV:   8    -0.387015357975E+03    0.15080E-03   -0.67068E-04  1168   0.441E-01    0.536E-01
DAV:   9    -0.387015282921E+03    0.75054E-04   -0.59886E-04  1120   0.378E-01    0.403E-01
DAV:  10    -0.387015260349E+03    0.22572E-04   -0.56036E-04  1120   0.418E-01    0.303E-01
DAV:  11    -0.387015271400E+03   -0.11050E-04   -0.57646E-04  1120   0.366E-01    0.229E-01
DAV:  12    -0.387015299180E+03   -0.27780E-04   -0.52147E-04  1120   0.409E-01    0.172E-01
DAV:  13    -0.387015336974E+03   -0.37794E-04   -0.51270E-04  1120   0.345E-01    0.132E-01
DAV:  14    -0.387015377393E+03   -0.40420E-04   -0.45822E-04  1120   0.384E-01
   1 F= -.38701538E+03 E0= -.38701538E+03  d E =-.393111E-40  mag=    -0.0000
```

```
* Integrated atomic properties
# Integrable properties 1 to 4
# Id   cp   ncp   Name  Z   mult     Volume            Pop             Lap          electrons
  1    1    1      F    9   --   9.86786655E+01  9.59725697E+00  5.05284298E-02  7.71915994E+00
  2    2    2      F    9   --   8.61246619E+01  9.65216266E+00 -1.70021817E-01  7.69350260E+00
  3    3    3      F    9   --   1.12313486E+02  9.54176097E+00 -3.78596396E-01  7.68508683E+00
  4    4    4      F    9   --   1.10937160E+02  9.59351414E+00 -2.93110679E-01  7.71190684E+00
  5    5    5      F    9   --   1.00558329E+02  9.70549401E+00  2.73167335E-01  7.71157772E+00
  6    6    6      F    9   --   8.72569251E+01  9.61119347E+00  3.15714590E-02  7.70874363E+00
  7    7    7      F    9   --   1.06280163E+02  9.64734075E+00  3.08661882E-01  7.53841540E+00
  8    8    8      F    9   --   1.07309206E+02  9.63168458E+00  3.71027225E-01  7.73939380E+00
  9    9    9      F    9   --   9.99152076E+01  9.68293031E+00  4.62731464E-01  7.66780406E+00
  10   10   10     F    9   --   9.62652557E+01  9.65121585E+00  7.45187290E-02  7.68259453E+00
  11   11   11     F    9   --   1.06116765E+02  9.66756000E+00  6.52027044E-02  7.71328003E+00
  12   12   12     F    9   --   1.13378369E+02  9.63685111E+00  4.52348736E-01  7.66886019E+00
  13   13   13     F    9   --   9.64584146E+01  9.67846705E+00 -3.30211122E-01  7.71473271E+00
  14   14   14     F    9   --   1.09751248E+02  9.42371463E+00  1.33188797E-01  7.54520935E+00
  15   15   15     F    9   --   1.08760824E+02  9.53299910E+00  1.25984652E-02  7.53518833E+00
  16   16   16     F    9   --   9.62287198E+01  9.58158421E+00 -1.14492543E-01  7.71721079E+00
  17   17   17     F    9   --   1.07519899E+02  9.67383603E+00 -9.08320495E-01  7.74124650E+00
  18   18   18     F    9   --   9.05249882E+01  9.69026304E+00 -1.65794897E-01  7.49155494E+00
  19   19   19     F    9   --   9.82697446E+01  9.61174898E+00 -1.35633976E-01  7.57686085E+00
  20   20   20     F    9   --   8.95194819E+01  9.61500923E+00  6.31770740E-02  7.71406174E+00
  21   21   21     F    9   --   9.90302957E+01  9.61784597E+00  2.13172234E-02  7.71666470E+00
  22   22   22     F    9   --   9.31176698E+01  9.63634890E+00  1.55494674E-01  7.68927704E+00
  23   23   23     F    9   --   1.10922976E+02  9.70183984E+00  1.49946672E-01  7.68525929E+00
  24   24   24     F    9   --   1.11232565E+02  9.58888274E+00  1.16569399E-02  7.69427600E+00
  25   25   25     F    9   --   9.49571162E+01  9.73367595E+00  1.10038764E-01  7.70408810E+00
  26   26   26     F    9   --   8.73767058E+01  9.66660913E+00 -5.03102521E-01  7.70194118E+00
  27   27   27     F    9   --   1.04703568E+02  9.42120556E+00 -2.13231707E-01  7.53577611E+00
  28   28   28     F    9   --   1.03193793E+02  9.88306299E+00  5.29428731E-01  7.73751103E+00
  29   29   29     F    9   --   1.02230421E+02  9.62494245E+00 -1.04615736E-02  7.67544685E+00
  30   30   30     F    9   --   8.94807799E+01  9.62799890E+00  5.73770308E-02  7.68472846E+00
  31   31   31     F    9   --   1.07604620E+02  9.62432889E+00  2.75402968E-02  7.71983315E+00
  32   32   32     F    9   --   1.10619611E+02  9.73674927E+00  2.70757897E-01  7.67514351E+00
  33   33   33     F    9   --   9.38220220E+01  9.58529178E+00  7.34815243E-02  7.71289613E+00
  34   34   34     F    9   --   1.11650629E+02  9.57367771E+00 -1.40852756E-01  7.53909958E+00
  35   35   35     F    9   --   1.12435810E+02  9.44396146E+00  2.29507073E-01  7.53825099E+00
  36   36   36     F    9   --   9.01445796E+01  9.98696393E+00 -1.63610257E-02  7.71405117E+00
  37   37   37     F    9   --   1.09131338E+02  9.64100012E+00  1.03674400E-01  7.74005119E+00
  38   38   38     F    9   --   9.47903312E+01  9.57981075E+00 -3.09855676E-01  7.49652455E+00
  39   39   39     F    9   --   1.01375947E+02  9.49359901E+00  1.45235180E-01  7.56962015E+00
  40   40   40     F    9   --   9.04868261E+01  1.00230641E+01  2.37917575E-02  7.71070358E+00
  41   41   41     V    23  --   4.44231810E+01  1.96110848E+01 -2.35571403E-01  1.05088730E+01
  42   42   42     V    23  --   4.49090609E+01  2.00153552E+01 -9.03281145E-02  1.05301026E+01
  43   43   43     V    23  --   4.55679037E+01  2.19901260E+01  4.21425972E-02  1.05384458E+01
  44   44   44     V    23  --   4.49892998E+01  1.99516641E+01  1.54837852E-01  1.05081629E+01
  45   45   45     V    23  --   4.52170976E+01  1.93133391E+01 -1.28153727E-02  1.05312347E+01
  46   46   46     V    23  --   4.51897006E+01  1.91664720E+01 -4.83420217E-02  1.05371843E+01
  47   47   47     Sb   51  --   5.65709443E+01  4.60398938E+01 -6.35144637E-01  1.16326268E+01
  48   48   48     Sb   51  --   5.63815898E+01  4.45484982E+01 -2.39349224E-01  1.16333517E+01
  49   49   49     Ce   58  --   1.15740770E+02  5.52632817E+01  8.55039995E-01  9.52924150E+00
  50   50   50     Ce   58  --   1.18442249E+02  5.12949642E+01 -5.06385437E-01  9.53213734E+00
  51    --   --    ??   --  --   7.03961356E-01  3.99206188E-04  3.79052397E-02  4.02242279E-04
  52    --   --    ??   --  --   7.44636047E-01  2.34897758E-04  6.79968718E-02  2.37585806E-04
  53    --   --    ??   --  --   1.61046167E+00  4.50566669E-04  9.20903739E-02  4.56535699E-04
------------------------------------------------------------------------------------------------
  Sum                            4.66096597E+03  7.02813210E+02 -2.94100855E-12  4.11999991E+02
```

The error bar is the root of the sum of the squares of the two changes in each element's mean. It covers the settings and the choice between these two functionals, and not the choice of how to divide space.

| Element | First run (e) | Lighter settings (e) | HSE06 (e) | ± |
| --- | --- | --- | --- | --- |
| Ce | +2.445 | +2.448 | +2.469 | 0.022 |
| V | +2.496 | +2.489 | +2.474 | 0.016 |
| Sb | +3.350 | +3.351 | +3.367 | 0.016 |
| F | -0.664 | -0.663 | -0.663 | 0.001 |

Hirshfeld's rule divides space otherwise. It shares the density at each point among the atoms in proportion to their free, neutral densities, and usually gives smaller charges. Here it was applied to the smooth valence density of the first run.

```
* Integrated atomic properties
# Integrable properties 1 to 4
# Id   cp   ncp   Name  Z   mult     Volume            Pop             Lap          electrons
  1    1    1      F    9   --   6.33880962E+01  9.14580576E+00 -2.23152681E+00  7.20374785E+00
  2    2    2      F    9   --   5.97633388E+01  9.17321517E+00 -2.18220296E+00  7.17660667E+00
  3    3    3      F    9   --   7.76213130E+01  9.39537111E+00 -1.89251519E+00  7.17652247E+00
  4    4    4      F    9   --   7.30370435E+01  9.13918893E+00 -2.11359771E+00  7.16592806E+00
  5    5    5      F    9   --   6.50353772E+01  9.19924134E+00 -2.18899328E+00  7.20498180E+00
  6    6    6      F    9   --   5.94787659E+01  9.20317168E+00 -2.24594210E+00  7.17469009E+00
  7    7    7      F    9   --   7.84279537E+01  9.16494054E+00 -1.51355354E+00  7.16765936E+00
  8    8    8      F    9   --   6.87721003E+01  9.22056982E+00 -2.31190670E+00  7.17072679E+00
  9    9    9      F    9   --   7.35022140E+01  9.12218958E+00 -1.78956831E+00  7.17514232E+00
  10   10   10     F    9   --   6.44248419E+01  9.14305680E+00 -2.15439020E+00  7.17273775E+00
  11   11   11     F    9   --   6.59641343E+01  9.20933029E+00 -2.22234794E+00  7.19818095E+00
  12   12   12     F    9   --   8.00154753E+01  9.21758436E+00 -1.80079815E+00  7.17414925E+00
  13   13   13     F    9   --   6.29871820E+01  9.18609957E+00 -2.21164287E+00  7.20121759E+00
  14   14   14     F    9   --   7.96149873E+01  9.15750205E+00 -1.54600087E+00  7.16962736E+00
  15   15   15     F    9   --   7.71372699E+01  9.15547922E+00 -1.56257762E+00  7.16049553E+00
  16   16   16     F    9   --   6.54910629E+01  9.24214210E+00 -2.32922732E+00  7.14319031E+00
  17   17   17     F    9   --   6.68175147E+01  9.16391422E+00 -2.20824785E+00  7.22024993E+00
  18   18   18     F    9   --   7.01115589E+01  9.08144498E+00 -1.51979669E+00  7.12684398E+00
  19   19   19     F    9   --   7.05626216E+01  9.16975570E+00 -1.65876617E+00  7.17692345E+00
  20   20   20     F    9   --   6.01172658E+01  9.31686537E+00 -2.24623896E+00  7.19854182E+00
  21   21   21     F    9   --   6.38092831E+01  9.13522566E+00 -2.21270497E+00  7.20234965E+00
  22   22   22     F    9   --   6.22050393E+01  9.24297590E+00 -2.17696869E+00  7.17334516E+00
  23   23   23     F    9   --   7.67724868E+01  9.44327588E+00 -1.90100674E+00  7.17706231E+00
  24   24   24     F    9   --   7.48560107E+01  9.19421665E+00 -1.96192931E+00  7.17414700E+00
  25   25   25     F    9   --   6.30892392E+01  9.15790626E+00 -2.17645186E+00  7.20035674E+00
  26   26   26     F    9   --   6.01109417E+01  9.18912166E+00 -2.23146766E+00  7.17188703E+00
  27   27   27     F    9   --   7.70117342E+01  9.09984437E+00 -1.52164115E+00  7.16502678E+00
  28   28   28     F    9   --   6.72776979E+01  9.48295767E+00 -2.32343355E+00  7.16970279E+00
  29   29   29     F    9   --   7.37008839E+01  9.15987855E+00 -1.80407118E+00  7.17968981E+00
  30   30   30     F    9   --   6.13092507E+01  9.21196867E+00 -2.16463572E+00  7.17218016E+00
  31   31   31     F    9   --   6.55937483E+01  9.17778495E+00 -2.25797212E+00  7.19792156E+00
  32   32   32     F    9   --   7.80315157E+01  9.29135678E+00 -1.83386308E+00  7.17538469E+00
  33   33   33     F    9   --   6.21824036E+01  9.32463342E+00 -2.22642310E+00  7.19876410E+00
  34   34   34     F    9   --   8.07283899E+01  9.17932108E+00 -1.53068622E+00  7.16603506E+00
  35   35   35     F    9   --   7.91772468E+01  9.19087925E+00 -1.56054798E+00  7.16490315E+00
  36   36   36     F    9   --   6.27343270E+01  9.15660090E+00 -2.31498417E+00  7.14345621E+00
  37   37   37     F    9   --   6.67156981E+01  9.14526033E+00 -2.22835819E+00  7.21645739E+00
  38   38   38     F    9   --   7.26334902E+01  9.12465469E+00 -1.53318353E+00  7.13044679E+00
  39   39   39     F    9   --   7.34493501E+01  9.12378139E+00 -1.61921756E+00  7.17589232E+00
  40   40   40     F    9   --   6.02063517E+01  9.17659820E+00 -2.22389577E+00  7.19857909E+00
  41   41   41     V    23  --   1.47947677E+02  2.33116554E+01  7.44361405E+00  1.23084185E+01
  42   42   42     V    23  --   1.63728722E+02  2.13929127E+01  7.42134770E+00  1.23232772E+01
  43   43   43     V    23  --   1.69777007E+02  2.27114751E+01  7.40450988E+00  1.23251431E+01
  44   44   44     V    23  --   1.49757454E+02  2.31855464E+01  7.42245137E+00  1.23024271E+01
  45   45   45     V    23  --   1.65215463E+02  2.31353865E+01  7.38228815E+00  1.23198331E+01
  46   46   46     V    23  --   1.71308523E+02  2.13389722E+01  7.41845551E+00  1.23251799E+01
  47   47   47     Sb   51  --   1.82292197E+02  4.83814651E+01  9.17713580E+00  1.41463640E+01
  48   48   48     Sb   51  --   1.78951772E+02  4.88388482E+01  9.23595772E+00  1.41560622E+01
  49   49   49     Ce   58  --   2.78792518E+02  5.65246700E+01  8.48297282E+00  1.13516402E+01
  50   50   50     Ce   58  --   2.89329435E+02  5.85502410E+01  8.34455078E+00  1.13299085E+01
------------------------------------------------------------------------------------------------
  Sum                            4.66096597E+03  7.15386284E+02 -4.51732873E-10  4.12000005E+02
```

critic2 took 9.6 s, reading the grids included, with 16 threads (AMD EPYC).

| Element | Valence | Mean N | Hirshfeld charge (e) | Bader charge (e) |
| --- | --- | --- | --- | --- |
| Ce | 12 | 11.341 | +0.659 | +2.445 |
| V | 13 | 12.317 | +0.683 | +2.496 |
| Sb | 15 | 14.151 | +0.849 | +3.350 |
| F | 7 | 7.178 | -0.178 | -0.664 |

The nominal charges are oxidation states that were assumed with the composition, and not calculated, so they need not be this structure's. Against them the mean Bader charges are Ce +2.45 for +3 (82%), V +2.50 for +4 (62%), Sb +3.35 for +5 (67%) and F -0.66 for -1 (66%).

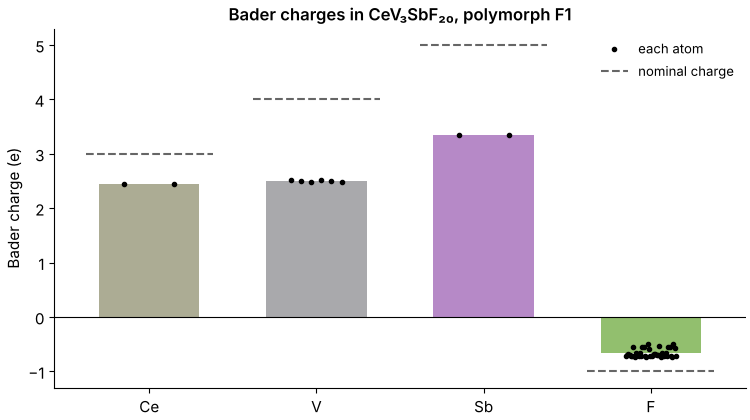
The Bader charge of each atom (dots) and each element's mean (bars), with the assumed nominal charges (dashed).

Neighbours are pairs with no third atom in the sphere that they span, and within 1.2 times either atom's nearest distance, with each distance scaled by the two covalent radii. A contact with under a fifth of the density of the densest one between the same elements is left out, as is one whose line dips twice. Along each pair's straight line the density of all electrons was interpolated, and its least value found. That lies close to the bond critical point of an unbent bond. It is low where closed shells touch, and higher where electrons are shared. Its place divides the distance into two radii.

| Pair | Distance (Å) | In the cell | Least density (e/Å³) | First radius (Å) | Second radius (Å) |
| --- | --- | --- | --- | --- | --- |
| Sb1–F9 | 1.857 | 1 | 1.032 | 0.95 | 0.91 |
| Sb1–F12 | 1.861 | 1 | 1.021 | 0.95 | 0.91 |
| Sb2–F29 | 1.863 | 1 | 1.017 | 0.95 | 0.91 |
| Sb1–F3 | 1.866 | 1 | 1.004 | 0.95 | 0.91 |
| Sb2–F32 | 1.866 | 1 | 1.008 | 0.95 | 0.91 |
| Sb2–F23 | 1.869 | 1 | 0.994 | 0.95 | 0.92 |
| Sb2–F24 | 1.879 | 1 | 0.970 | 0.96 | 0.92 |
| Sb1–F4 | 1.905 | 1 | 0.906 | 0.97 | 0.93 |
| Sb2–F28 | 1.956 | 1 | 0.790 | 1.00 | 0.96 |
| Sb1–F8 | 1.961 | 1 | 0.776 | 1.02 | 0.94 |
| Sb1–F16 | 1.979 | 1 | 0.732 | 1.03 | 0.95 |
| Sb2–F36 | 1.989 | 1 | 0.716 | 1.01 | 0.97 |
| V1–F18 | 1.688 | 1 | 1.312 | 0.86 | 0.83 |
| V4–F38 | 1.700 | 1 | 1.273 | 0.87 | 0.83 |
| V3–F15 | 1.706 | 1 | 1.242 | 0.87 | 0.84 |
| V6–F35 | 1.707 | 1 | 1.236 | 0.87 | 0.84 |
| V6–F27 | 1.710 | 1 | 1.228 | 0.87 | 0.84 |
| V3–F7 | 1.713 | 1 | 1.218 | 0.87 | 0.84 |
| V5–F34 | 1.718 | 1 | 1.204 | 0.88 | 0.84 |
| V2–F14 | 1.719 | 1 | 1.200 | 0.88 | 0.84 |
| V5–F39 | 1.731 | 1 | 1.162 | 0.88 | 0.85 |
| V2–F19 | 1.732 | 1 | 1.155 | 0.88 | 0.85 |
| V3–F25 | 1.862 | 1 | 0.757 | 0.93 | 0.93 |
| V2–F11 | 1.863 | 1 | 0.744 | 0.93 | 0.93 |
| V1–F10 | 1.868 | 1 | 0.735 | 0.93 | 0.93 |
| V5–F21 | 1.873 | 1 | 0.725 | 0.94 | 0.94 |
| V6–F5 | 1.876 | 1 | 0.724 | 0.94 | 0.94 |
| V2–F1 | 1.877 | 1 | 0.716 | 0.94 | 0.94 |
| V1–F40 | 1.880 | 1 | 0.717 | 0.94 | 0.94 |
| V5–F31 | 1.883 | 1 | 0.703 | 0.94 | 0.94 |
| V4–F30 | 1.886 | 1 | 0.694 | 0.94 | 0.94 |
| V1–F33 | 1.888 | 1 | 0.703 | 0.94 | 0.94 |
| V4–F20 | 1.893 | 1 | 0.694 | 0.95 | 0.95 |
| V4–F13 | 1.900 | 1 | 0.684 | 0.95 | 0.95 |
| V4–F22 | 1.903 | 1 | 0.665 | 0.95 | 0.95 |
| V1–F2 | 1.911 | 1 | 0.641 | 0.96 | 0.96 |
| V1–F6 | 1.913 | 1 | 0.667 | 0.96 | 0.96 |
| V4–F26 | 1.914 | 1 | 0.666 | 0.96 | 0.96 |
| V6–F37 | 1.933 | 1 | 0.626 | 0.97 | 0.97 |
| V2–F2 | 1.938 | 1 | 0.581 | 0.97 | 0.97 |
| V3–F17 | 1.949 | 1 | 0.601 | 0.97 | 0.97 |
| V5–F22 | 1.979 | 1 | 0.522 | 0.97 | 1.01 |
| V3–F26 | 1.980 | 1 | 0.528 | 0.99 | 0.99 |
| V5–F30 | 1.981 | 1 | 0.513 | 0.97 | 1.01 |
| V6–F6 | 1.986 | 1 | 0.519 | 0.99 | 0.99 |
| V6–F36 | 1.987 | 1 | 0.506 | 0.97 | 1.01 |
| V2–F10 | 2.009 | 1 | 0.474 | 0.98 | 1.02 |
| V3–F16 | 2.018 | 1 | 0.457 | 0.99 | 1.03 |
| Ce1–F20 | 2.279 | 1 | 0.449 | 1.25 | 1.03 |
| Ce1–F17 | 2.285 | 1 | 0.448 | 1.26 | 1.03 |
| Ce2–F37 | 2.293 | 1 | 0.438 | 1.26 | 1.03 |
| Ce2–F40 | 2.297 | 1 | 0.440 | 1.26 | 1.03 |
| Ce1–F1 | 2.309 | 1 | 0.417 | 1.27 | 1.04 |
| Ce2–F21 | 2.309 | 1 | 0.420 | 1.27 | 1.04 |
| Ce2–F33 | 2.322 | 1 | 0.407 | 1.28 | 1.04 |
| Ce2–F31 | 2.331 | 1 | 0.396 | 1.28 | 1.05 |
| Ce1–F11 | 2.342 | 1 | 0.386 | 1.29 | 1.05 |
| Ce2–F5 | 2.351 | 1 | 0.381 | 1.29 | 1.06 |
| Ce1–F13 | 2.358 | 1 | 0.372 | 1.30 | 1.06 |
| Ce1–F25 | 2.404 | 1 | 0.331 | 1.32 | 1.08 |
| Ce1–F28 | 2.444 | 1 | 0.296 | 1.34 | 1.10 |
| Ce2–F8 | 2.449 | 1 | 0.294 | 1.35 | 1.10 |
| Ce1–F4 | 2.922 | 1 | 0.090 | 1.58 | 1.34 |

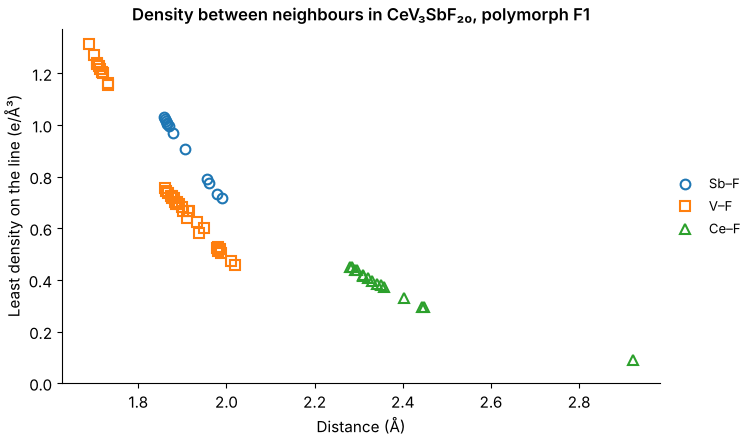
The least electron density on the straight line between each pair of neighbours, against their distance.

This is the density in e/Å³ along the densest contact of each pair of elements, against the share of the way from the first atom to the second.

| Share | Sb–F, 1.86 Å | V–F, 1.69 Å | Ce–F, 2.28 Å |
| --- | --- | --- | --- |
| 0.15 | 43.1 | 21.7 | 45 |
| 0.20 | 27.3 | 12.6 | 14.8 |
| 0.25 | 16.3 | 9.41 | 5.23 |
| 0.30 | 8.18 | 6.11 | 2.79 |
| 0.35 | 3.94 | 3.69 | 1.8 |
| 0.40 | 2.05 | 2.27 | 1.16 |
| 0.45 | 1.28 | 1.56 | 0.745 |
| 0.50 | 1.04 | 1.32 | 0.519 |
| 0.55 | 1.08 | 1.41 | 0.449 |
| 0.60 | 1.36 | 1.81 | 0.524 |
| 0.65 | 1.89 | 2.53 | 0.786 |
| 0.70 | 2.78 | 3.71 | 1.35 |
| 0.75 | 4.23 | 5.51 | 2.45 |
| 0.80 | 6.43 | 8.04 | 4.49 |
| 0.85 | 9.35 | 11.3 | 7.89 |

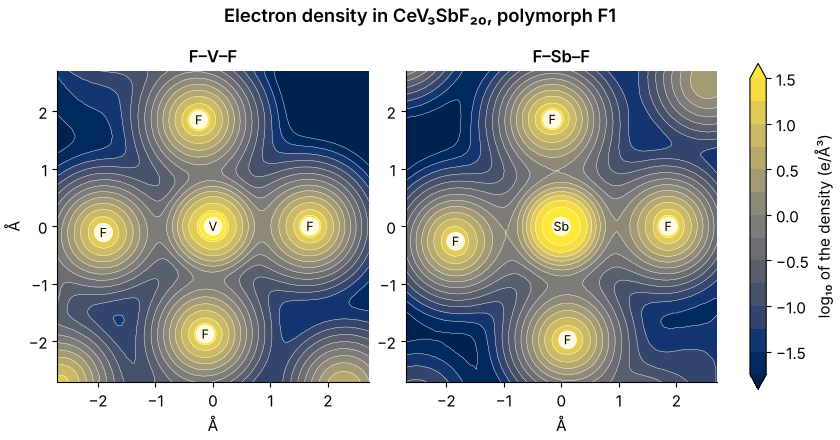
The density of all electrons in planes through F–V–F and F–Sb–F, with contours a quarter of a decade apart. Atoms within 0.35 Å of a plane are labelled.

The electron localisation function, ELF, is near 1 where electrons pair, 0.5 in a uniform gas, and near 0 between closed shells. It was found from the smooth valence orbitals, as the mean of the two spins', on a grid of 36×60×80 points, so it is only qualitative near a nucleus, and means nothing inside the cores. These are its values along the same lines.

| Share | Sb–F | V–F | Ce–F |
| --- | --- | --- | --- |
| 0.25 | 0.03 | 0.79 | 0.81 |
| 0.30 | 0.09 | 0.78 | 0.86 |
| 0.35 | 0.17 | 0.66 | 0.85 |
| 0.40 | 0.24 | 0.45 | 0.74 |
| 0.45 | 0.29 | 0.27 | 0.50 |
| 0.50 | 0.34 | 0.23 | 0.23 |
| 0.55 | 0.46 | 0.37 | 0.13 |
| 0.60 | 0.62 | 0.60 | 0.23 |
| 0.65 | 0.73 | 0.76 | 0.51 |
| 0.70 | 0.77 | 0.80 | 0.76 |
| 0.75 | 0.75 | 0.77 | 0.83 |

| Pair | Mean ELF where the density is least |
| --- | --- |
| Sb–F | 0.33 |
| V–F | 0.16 |
| Ce–F | 0.11 |

Its maxima above 0.6 that lie over 0.45 Å from every nucleus mark bonding pairs, lone pairs, or the closed outer shell of an anion or a cation. One this close to a heavy atom can lie inside its core. In a void with almost no density the function is unreliable. Those over 0.5 Å beyond the nearest atom's covalent radius aren't listed. This is the highest beside each site.

| Nearest site | ELF | Fractional position | Distance (Å) | Next nearest | Its distance (Å) |
| --- | --- | --- | --- | --- | --- |
| Ce2 | 0.92 | 0.944 0.067 0.012 | 0.73 | F33 | 1.96 |
| Ce1 | 0.91 | 0.361 0.600 0.425 | 0.80 | F28 | 1.89 |
| F36 | 0.86 | 0.778 0.700 0.125 | 0.54 | V6 | 2.18 |
| F16 | 0.86 | 0.278 0.183 0.612 | 0.55 | V3 | 2.20 |
| F24 | 0.86 | 0.056 0.400 0.088 | 0.54 | Sb2 | 2.14 |
| F12 | 0.86 | 0.528 0.067 0.712 | 0.55 | Sb1 | 2.15 |
| F9 | 0.86 | 0.861 0.983 0.638 | 0.55 | Sb1 | 2.11 |
| F29 | 0.86 | 0.389 0.467 0.150 | 0.57 | Sb2 | 2.13 |
| F32 | 0.86 | 0.028 0.583 0.225 | 0.56 | Sb2 | 2.09 |
| F4 | 0.86 | 0.472 0.917 0.550 | 0.55 | Sb1 | 2.13 |
| F3 | 0.86 | 0.306 0.800 0.788 | 0.54 | Sb1 | 2.09 |
| F22 | 0.86 | 0.722 0.483 0.838 | 0.51 | V4 | 2.12 |
| F10 | 0.86 | 0.500 0.017 0.338 | 0.55 | V1 | 2.16 |
| F23 | 0.86 | 0.778 0.317 0.312 | 0.54 | Sb2 | 2.14 |
| F28 | 0.86 | 0.444 0.617 0.275 | 0.55 | Sb2 | 2.22 |
| F30 | 0.86 | 0.194 0.583 0.750 | 0.54 | V4 | 2.04 |
| F8 | 0.86 | 0.917 0.100 0.775 | 0.53 | Sb1 | 2.27 |
| F34 | 0.86 | 0.250 0.550 0.950 | 0.52 | V5 | 2.18 |
| F2 | 0.86 | 0.000 0.083 0.250 | 0.53 | V2 | 2.09 |
| F14 | 0.85 | 0.778 0.067 0.438 | 0.53 | V2 | 2.12 |
| F6 | 0.85 | 0.444 0.867 0.175 | 0.55 | V6 | 2.11 |
| F26 | 0.85 | 0.000 0.367 0.675 | 0.56 | V4 | 2.15 |
| F5 | 0.85 | 0.222 0.900 0.938 | 0.54 | V6 | 2.08 |
| F33 | 0.85 | 0.750 0.117 0.138 | 0.54 | V1 | 2.13 |
| F38 | 0.85 | 0.667 0.783 0.738 | 0.55 | V4 | 2.14 |
| F39 | 0.85 | 0.417 0.350 0.688 | 0.53 | V5 | 2.11 |
| F18 | 0.85 | 0.250 0.300 0.250 | 0.53 | V1 | 2.18 |
| F11 | 0.85 | 0.250 0.833 0.362 | 0.52 | V2 | 2.08 |
| F15 | 0.85 | 0.139 0.250 0.375 | 0.52 | F18 | 2.04 |
| F21 | 0.85 | 0.028 0.333 0.862 | 0.55 | V5 | 2.07 |
| F13 | 0.85 | 0.000 0.667 0.550 | 0.55 | V4 | 2.15 |
| F27 | 0.85 | 0.167 0.733 0.112 | 0.54 | V6 | 2.13 |
| F35 | 0.85 | 0.611 0.717 0.888 | 0.53 | F38 | 2.06 |
| F7 | 0.85 | 0.750 0.183 0.600 | 0.56 | V3 | 2.08 |
| F19 | 0.85 | 0.861 0.833 0.188 | 0.51 | V2 | 2.21 |
| F40 | 0.85 | 0.250 0.183 0.050 | 0.54 | V1 | 2.13 |
| F20 | 0.85 | 0.500 0.600 0.650 | 0.57 | V4 | 2.11 |
| F25 | 0.85 | 0.722 0.433 0.438 | 0.58 | V3 | 2.12 |
| F31 | 0.85 | 0.528 0.217 0.938 | 0.54 | V5 | 2.17 |
| F17 | 0.85 | 0.361 0.383 0.488 | 0.57 | V3 | 2.22 |
| F1 | 0.85 | 0.778 0.717 0.412 | 0.53 | V2 | 2.15 |
| F37 | 0.85 | 0.806 0.883 0.962 | 0.55 | V6 | 2.10 |
| V2 | 0.84 | 0.861 0.950 0.312 | 0.49 | F2 | 1.64 |
| V5 | 0.83 | 0.389 0.450 0.825 | 0.55 | F34 | 1.64 |
| V4 | 0.83 | 0.833 0.600 0.662 | 0.51 | F20 | 1.53 |
| V1 | 0.83 | 0.278 0.100 0.188 | 0.54 | F2 | 1.54 |
| V3 | 0.83 | 0.028 0.250 0.525 | 0.54 | F15 | 1.56 |
| V6 | 0.83 | 0.444 0.800 0.000 | 0.48 | F35 | 1.53 |

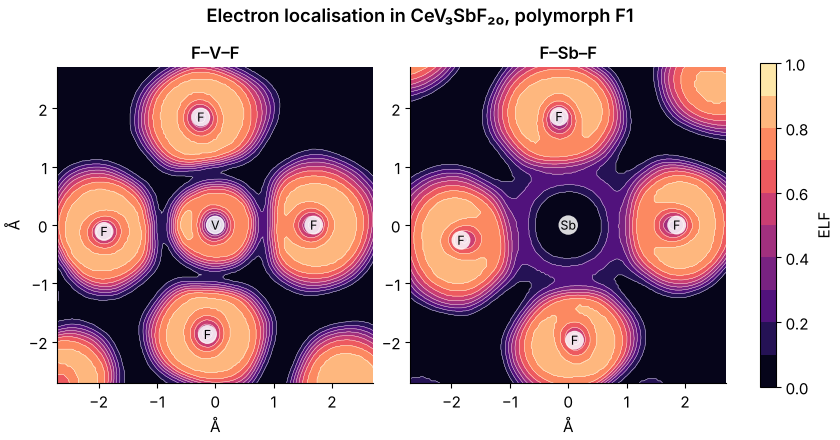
The electron localisation function of the valence electrons in planes through F–V–F and F–Sb–F. Atoms within 0.35 Å of a plane are labelled, and values inside their cores mean nothing. Any specks or ragged edges where the density is low are numerical noise.

VASP averages an electron's electrostatic energy in the smooth density over a small sphere round each nucleus. Between atoms of one element, a lower energy tends to bind the core electrons more tightly. It isn't a core level, which also feels exchange and correlation, and the true shape of the atom's own shells inside its sphere. So calculated core levels can split by more or less. These are VASP's values in eV, with the atoms in order of atomic number.

```
 average (electrostatic) potential at core
       1-120.9713       2-121.3763       3-120.6019       4-120.9647       5-120.9341
       6-121.4706       7-120.9431       8-121.3211       9-120.5572      10-121.3748
      11-121.1223      12-120.6731      13-121.0452      14-120.8572      15-121.0423
      16-121.7674      17-120.6295      18-121.7286      19-120.8488      20-121.1912
      21-121.0891      22-121.4268      23-120.5031      24-120.5804      25-120.8710
      26-121.5277      27-120.9906      28-121.2184      29-120.3872      30-121.4519
      31-121.1321      32-120.5363      33-121.1742      34-120.9005      35-120.9871
      36-121.6905      37-120.7719      38-121.7455      39-120.8732      40-121.1472
      41-108.4321      42-107.8749      43-107.8865      44-108.5665      45-107.9542
      46-107.8849      47 -92.1275      48 -91.9387      49 -89.9858      50 -90.0322
```

| Site | Energy at the core (eV) | Below the element's mean (eV) | Madelung potential of the Bader charges (V) | Of the nominal charges (V) |
| --- | --- | --- | --- | --- |
| Ce1 | -89.986 | -0.02 | -20.11 | -25.61 |
| Ce2 | -90.032 | +0.02 | -19.99 | -25.43 |
| V1 | -108.432 | +0.33 | -24.56 | -38.03 |
| V2 | -107.875 | -0.22 | -24.96 | -39.01 |
| V3 | -107.886 | -0.21 | -24.81 | -39.33 |
| V4 | -108.567 | +0.47 | -24.43 | -37.83 |
| V5 | -107.954 | -0.15 | -24.90 | -39.08 |
| V6 | -107.885 | -0.21 | -24.83 | -39.33 |
| Sb1 | -92.127 | +0.09 | -30.38 | -45.22 |
| Sb2 | -91.939 | -0.09 | -30.58 | -45.58 |
| F1 | -120.971 | -0.09 | +10.02 | +14.28 |
| F2 | -121.376 | +0.32 | +10.70 | +16.94 |
| F3 | -120.602 | -0.46 | +8.94 | +12.90 |
| F4 | -120.965 | -0.10 | +9.70 | +13.59 |
| F5 | -120.934 | -0.13 | +10.04 | +14.26 |
| F6 | -121.471 | +0.41 | +10.96 | +17.70 |
| F7 | -120.943 | -0.12 | +6.44 | +11.65 |
| F8 | -121.321 | +0.26 | +10.61 | +14.48 |
| F9 | -120.557 | -0.50 | +8.46 | +12.34 |
| F10 | -121.375 | +0.31 | +10.39 | +16.67 |
| F11 | -121.122 | +0.06 | +10.10 | +14.69 |
| F12 | -120.673 | -0.39 | +8.29 | +12.21 |
| F13 | -121.045 | -0.02 | +10.40 | +14.97 |
| F14 | -120.857 | -0.20 | +6.39 | +11.50 |
| F15 | -121.042 | -0.02 | +6.66 | +11.79 |
| F16 | -121.767 | +0.71 | +11.07 | +16.49 |
| F17 | -120.629 | -0.43 | +9.63 | +13.45 |
| F18 | -121.729 | +0.67 | +6.73 | +12.37 |
| F19 | -120.849 | -0.21 | +7.40 | +13.44 |
| F20 | -121.191 | +0.13 | +10.64 | +15.38 |
| F21 | -121.089 | +0.03 | +10.08 | +14.56 |
| F22 | -121.427 | +0.37 | +10.43 | +16.50 |
| F23 | -120.503 | -0.56 | +8.84 | +12.71 |
| F24 | -120.580 | -0.48 | +8.83 | +12.53 |
| F25 | -120.871 | -0.19 | +9.91 | +14.27 |
| F26 | -121.528 | +0.47 | +10.83 | +17.56 |
| F27 | -120.991 | -0.07 | +6.51 | +11.80 |
| F28 | -121.218 | +0.16 | +10.46 | +14.29 |
| F29 | -120.387 | -0.67 | +8.36 | +12.02 |
| F30 | -121.452 | +0.39 | +10.49 | +16.74 |
| F31 | -121.132 | +0.07 | +10.12 | +14.38 |
| F32 | -120.536 | -0.52 | +8.26 | +12.09 |
| F33 | -121.174 | +0.11 | +10.53 | +15.29 |
| F34 | -120.900 | -0.16 | +6.18 | +11.17 |
| F35 | -120.987 | -0.07 | +6.64 | +11.67 |
| F36 | -121.691 | +0.63 | +10.99 | +16.40 |
| F37 | -120.772 | -0.29 | +9.84 | +13.83 |
| F38 | -121.746 | +0.68 | +6.84 | +12.46 |
| F39 | -120.873 | -0.19 | +7.19 | +13.09 |
| F40 | -121.147 | +0.09 | +10.46 | +15.11 |

The Madelung potentials are Ewald sums over point charges at the other nuclei. A higher one binds electrons more tightly, but it leaves out the atom's own charge and the shapes of its neighbours, so it need not follow small shifts. Their energy, E = ½ Σ qV, is -9.20 eV per atom with the Bader charges and -20.97 with the nominal ones.

## Thermal conductivity of the lattice of polymorph F1

The phonons here are calculated in the learned interatomic potential that was used for the structure search.

Phonons carry heat in two ways. Each mode travels as a particle until it is scattered, which gives κ = Σ c·v·v·τ/V from its heat capacity c, group velocity v and lifetime τ. Where branches lie closer together than their widths, heat also passes between them like a wave. That second part, the coherence, comes from the terms of the Green–Kubo formula that join two different branches at one wave vector, each weighted by a Lorentzian of their difference in frequency with the sum of their widths. It is negligible in simple crystals, but its share grows with temperature, and it can dominate in large or soft cells. Both need the modes' widths, and so the cubic part of the energy.

Polymorph F1's values are those of ordering F1-1 (P1, 50 atoms) alone. It stands for 100% of the weight at 300 K, which is its own and that of any other orderings that weren't calculated and are assigned to it. It is periodic, so disorder among the sites isn't included.

### Polymorph F1

The structure (50 atoms in the primitive cell) is at rest in the potential, and its harmonic constants come from a supercell of 3050 atoms.

#### How anharmonic it is

Six supercells were drawn at each temperature from the harmonic phonons' own distribution of displacements, with zero-point motion and without modes under 0.3 THz. The measure is the rms of the force that the harmonic constants miss, over the rms of the whole force. The test's supercell is smaller than the phonons', and has harmonic constants of its own. Perturbation theory is taken here to be rough where that passes 0.4.

| T (K) | All atoms | F | V | Sb | Ce |
| --- | --- | --- | --- | --- | --- |
| 100 | 0.209 | 0.218 | 0.204 | 0.189 | 0.205 |
| 300 | 0.349 | 0.380 | 0.317 | 0.279 | 0.307 |
| 600 | 0.523 | 0.569 | 0.447 | 0.388 | 0.555 |

#### Third-order force constants

Each atom of the primitive cell was moved by ±0.03 Å along each axis, together with each atom within 5.37 Å of it, in a supercell of 200 atoms. That took 85,248 supercells. From the force F on a third atom, Φ = −[F(+,+) − F(+,−) − F(−,+) + F(−,−)]/(4h²), where h is the step. The constants were kept for the 54,248 ordered sets of three atoms, the first in the primitive cell, that all lie within that range of one another. They should not depend on the order of the three, and averaging over the orders changed them by 0.31%. They should also sum to zero over any one atom, since moving the whole crystal costs nothing. The cut-off breaks that rule slightly, and restoring it changed them by 1.05%.

#### Widths

A mode decays into two others, or merges with one, at a rate given by the golden rule, and its width is that rate over 2π. The sum runs over a mesh of 84 wave vectors, of which 43 are distinct, with tetrahedra for the conservation of energy. Natural isotopes add a width that doesn't depend on temperature. Widths here are full widths in THz, and a lifetime is τ = 1/(2π × width). These are the optical modes at Γ. The rule fails for a mode that is wider than its frequency, and overstates the isotopes' width in a flat branch. No separate long-range electric term is added to the phonons, so the splitting of longitudinal from transverse optical modes is missing at Γ and rough near it.

| Mode | THz | Width at 100 K | 300 K | 600 K | From isotopes | Lifetime at 300 K (ps) |
| --- | --- | --- | --- | --- | --- | --- |
| 4 | 0.49 | 0.0878 | 0.2724 | overdamped | 0.0000 | 0.584 |
| 5 | 0.89 | 0.0572 | 0.1834 | 0.3700 | 0.0000 | 0.868 |
| 6 | 1.07 | 0.2591 | 0.7869 | overdamped | 0.0000 | 0.202 |
| 7 | 1.23 | 0.2037 | 0.6228 | overdamped | 0.0000 | 0.256 |
| 8 | 1.52 | 0.0628 | 0.2051 | 0.4145 | 0.0000 | 0.776 |
| 9 | 1.61 | 0.0649 | 0.2092 | 0.4227 | 0.0000 | 0.761 |
| 10 | 1.75 | 0.0900 | 0.2877 | 0.5801 | 0.0000 | 0.553 |
| 11 | 1.84 | 0.0586 | 0.1897 | 0.3832 | 0.0000 | 0.839 |
| 12 | 1.93 | 0.0901 | 0.2825 | 0.5686 | 0.0000 | 0.563 |
| 13 | 2.01 | 0.0634 | 0.2103 | 0.4266 | 0.0000 | 0.757 |
| 14 | 2.08 | 0.0508 | 0.1696 | 0.3442 | 0.0000 | 0.938 |
| 15 | 2.11 | 0.0561 | 0.1852 | 0.3753 | 0.0000 | 0.859 |
| 16 | 2.19 | 0.0713 | 0.2308 | 0.4664 | 0.0000 | 0.690 |
| 17 | 2.32 | 0.0707 | 0.2331 | 0.4721 | 0.0000 | 0.683 |
| 18 | 2.42 | 0.0599 | 0.1995 | 0.4045 | 0.0000 | 0.798 |
| 19 | 2.48 | 0.0531 | 0.1804 | 0.3671 | 0.0000 | 0.882 |
| 20 | 2.63 | 0.0624 | 0.2088 | 0.4243 | 0.0000 | 0.762 |
| 21 | 2.67 | 0.0725 | 0.2366 | 0.4794 | 0.0000 | 0.673 |
| 22 | 2.78 | 0.0597 | 0.2030 | 0.4131 | 0.0000 | 0.784 |
| 23 | 2.91 | 0.0579 | 0.1936 | 0.3934 | 0.0000 | 0.822 |
| 24 | 3.02 | 0.0927 | 0.3032 | 0.6150 | 0.0000 | 0.525 |
| 25 | 3.08 | 0.0859 | 0.2821 | 0.5721 | 0.0000 | 0.564 |
| 26 | 3.21 | 0.0682 | 0.2276 | 0.4631 | 0.0000 | 0.699 |
| 27 | 3.30 | 0.0719 | 0.2375 | 0.4820 | 0.0000 | 0.670 |
| 28 | 3.31 | 0.0867 | 0.2814 | 0.5698 | 0.0000 | 0.566 |
| 29 | 3.43 | 0.0723 | 0.2408 | 0.4911 | 0.0000 | 0.661 |
| 30 | 3.48 | 0.0752 | 0.2557 | 0.5230 | 0.0000 | 0.622 |
| 31 | 3.71 | 0.0902 | 0.2912 | 0.5910 | 0.0000 | 0.547 |
| 32 | 3.76 | 0.0758 | 0.2543 | 0.5211 | 0.0000 | 0.626 |
| 33 | 3.82 | 0.0628 | 0.2171 | 0.4452 | 0.0000 | 0.733 |
| 34 | 3.87 | 0.0682 | 0.2364 | 0.4852 | 0.0000 | 0.673 |
| 35 | 4.00 | 0.0898 | 0.3025 | 0.6214 | 0.0000 | 0.526 |
| 36 | 4.04 | 0.0935 | 0.3106 | 0.6335 | 0.0000 | 0.512 |
| 37 | 4.14 | 0.0840 | 0.2801 | 0.5720 | 0.0000 | 0.568 |
| 38 | 4.22 | 0.0708 | 0.2453 | 0.5036 | 0.0001 | 0.649 |
| 39 | 4.31 | 0.0870 | 0.2818 | 0.5719 | 0.0001 | 0.565 |
| 40 | 4.40 | 0.0926 | 0.3033 | 0.6171 | 0.0000 | 0.525 |
| 41 | 4.43 | 0.0798 | 0.2624 | 0.5339 | 0.0000 | 0.606 |
| 42 | 4.60 | 0.0866 | 0.2893 | 0.5910 | 0.0000 | 0.550 |
| 43 | 4.66 | 0.0706 | 0.2305 | 0.4695 | 0.0000 | 0.690 |
| 44 | 4.84 | 0.1032 | 0.3334 | 0.6800 | 0.0000 | 0.477 |
| 45 | 4.98 | 0.0954 | 0.3059 | 0.6222 | 0.0000 | 0.520 |
| 46 | 5.02 | 0.0975 | 0.3153 | 0.6412 | 0.0000 | 0.505 |
| 47 | 5.07 | 0.0828 | 0.2678 | 0.5448 | 0.0000 | 0.594 |
| 48 | 5.15 | 0.0984 | 0.3116 | 0.6312 | 0.0000 | 0.511 |
| 49 | 5.37 | 0.0834 | 0.2884 | 0.5940 | 0.0000 | 0.552 |
| 50 | 5.42 | 0.0906 | 0.2987 | 0.6101 | 0.0000 | 0.533 |
| 51 | 5.49 | 0.0992 | 0.3184 | 0.6478 | 0.0000 | 0.500 |
| 52 | 5.54 | 0.0948 | 0.3024 | 0.6140 | 0.0000 | 0.526 |
| 53 | 5.58 | 0.0828 | 0.2709 | 0.5521 | 0.0000 | 0.588 |
| 54 | 5.70 | 0.0837 | 0.2769 | 0.5668 | 0.0000 | 0.575 |
| 55 | 5.77 | 0.0851 | 0.2760 | 0.5622 | 0.0000 | 0.577 |
| 56 | 5.98 | 0.0896 | 0.2869 | 0.5835 | 0.0000 | 0.555 |
| 57 | 6.00 | 0.0744 | 0.2350 | 0.4797 | 0.0000 | 0.677 |
| 58 | 6.07 | 0.0675 | 0.2293 | 0.4753 | 0.0000 | 0.694 |
| 59 | 6.22 | 0.1033 | 0.3190 | 0.6467 | 0.0000 | 0.499 |
| 60 | 6.25 | 0.0828 | 0.2605 | 0.5315 | 0.0000 | 0.611 |
| 61 | 6.31 | 0.0813 | 0.2618 | 0.5362 | 0.0000 | 0.608 |
| 62 | 6.33 | 0.0961 | 0.3012 | 0.6136 | 0.0000 | 0.528 |
| 63 | 6.61 | 0.0715 | 0.2318 | 0.4749 | 0.0000 | 0.686 |
| 64 | 6.70 | 0.0700 | 0.2205 | 0.4499 | 0.0000 | 0.722 |
| 65 | 6.79 | 0.0778 | 0.2436 | 0.4954 | 0.0000 | 0.653 |
| 66 | 6.84 | 0.0674 | 0.2073 | 0.4206 | 0.0000 | 0.768 |
| 67 | 6.91 | 0.0667 | 0.2126 | 0.4342 | 0.0000 | 0.749 |
| 68 | 6.98 | 0.0907 | 0.2772 | 0.5631 | 0.0000 | 0.574 |
| 69 | 7.10 | 0.0828 | 0.2825 | 0.5853 | 0.0000 | 0.563 |
| 70 | 7.17 | 0.0718 | 0.2323 | 0.4761 | 0.0000 | 0.685 |
| 71 | 7.52 | 0.0742 | 0.2382 | 0.4898 | 0.0000 | 0.668 |
| 72 | 7.64 | 0.0588 | 0.1704 | 0.3422 | 0.0000 | 0.934 |
| 73 | 7.71 | 0.0666 | 0.2023 | 0.4124 | 0.0000 | 0.787 |
| 74 | 7.75 | 0.0760 | 0.2379 | 0.4892 | 0.0000 | 0.669 |
| 75 | 7.81 | 0.0894 | 0.2628 | 0.5312 | 0.0000 | 0.605 |
| 76 | 7.84 | 0.0851 | 0.2472 | 0.4994 | 0.0001 | 0.644 |
| 77 | 7.97 | 0.0657 | 0.1933 | 0.3933 | 0.0001 | 0.823 |
| 78 | 8.05 | 0.0668 | 0.1882 | 0.3799 | 0.0003 | 0.844 |
| 79 | 8.19 | 0.0859 | 0.2432 | 0.4884 | 0.0001 | 0.654 |
| 80 | 8.25 | 0.0742 | 0.2105 | 0.4225 | 0.0001 | 0.756 |
| 81 | 8.31 | 0.0735 | 0.2088 | 0.4194 | 0.0004 | 0.761 |
| 82 | 8.43 | 0.0675 | 0.2082 | 0.4235 | 0.0005 | 0.763 |
| 83 | 8.47 | 0.0787 | 0.2222 | 0.4469 | 0.0000 | 0.716 |
| 84 | 8.53 | 0.0716 | 0.2063 | 0.4150 | 0.0001 | 0.771 |
| 85 | 8.68 | 0.0802 | 0.2372 | 0.4807 | 0.0000 | 0.671 |
| 86 | 8.82 | 0.0994 | 0.2821 | 0.5684 | 0.0000 | 0.564 |
| 87 | 8.90 | 0.0901 | 0.2651 | 0.5386 | 0.0000 | 0.600 |
| 88 | 8.95 | 0.0887 | 0.2457 | 0.4923 | 0.0000 | 0.648 |
| 89 | 9.05 | 0.0846 | 0.2351 | 0.4716 | 0.0001 | 0.677 |
| 90 | 9.09 | 0.1068 | 0.3109 | 0.6294 | 0.0001 | 0.512 |
| 91 | 9.13 | 0.0933 | 0.2648 | 0.5381 | 0.0001 | 0.601 |
| 92 | 9.20 | 0.0828 | 0.2308 | 0.4642 | 0.0002 | 0.689 |
| 93 | 9.23 | 0.0932 | 0.2723 | 0.5508 | 0.0001 | 0.584 |
| 94 | 9.41 | 0.0877 | 0.2657 | 0.5433 | 0.0001 | 0.599 |
| 95 | 9.54 | 0.0804 | 0.2222 | 0.4475 | 0.0000 | 0.716 |
| 96 | 9.70 | 0.0797 | 0.2148 | 0.4299 | 0.0000 | 0.741 |
| 97 | 9.75 | 0.1085 | 0.3048 | 0.6189 | 0.0000 | 0.522 |
| 98 | 9.86 | 0.0852 | 0.2435 | 0.4949 | 0.0000 | 0.654 |
| 99 | 9.90 | 0.1019 | 0.2788 | 0.5621 | 0.0000 | 0.571 |
| 100 | 10.02 | 0.1077 | 0.3001 | 0.6097 | 0.0000 | 0.530 |
| 101 | 10.16 | 0.0913 | 0.2360 | 0.4704 | 0.0000 | 0.674 |
| 102 | 10.24 | 0.1140 | 0.2991 | 0.5977 | 0.0000 | 0.532 |
| 103 | 10.40 | 0.1490 | 0.4573 | 0.9341 | 0.0000 | 0.348 |
| 104 | 10.42 | 0.0983 | 0.2967 | 0.6174 | 0.0000 | 0.536 |
| 105 | 10.74 | 0.1923 | 0.5487 | 1.1082 | 0.0000 | 0.290 |
| 106 | 10.86 | 0.1595 | 0.4586 | 0.9316 | 0.0000 | 0.347 |
| 107 | 10.92 | 0.1347 | 0.3867 | 0.7831 | 0.0001 | 0.412 |
| 108 | 11.29 | 0.1894 | 0.5541 | 1.1274 | 0.0001 | 0.287 |
| 109 | 11.49 | 0.2045 | 0.5613 | 1.1271 | 0.0000 | 0.284 |
| 110 | 11.53 | 0.1771 | 0.4782 | 0.9594 | 0.0001 | 0.333 |
| 111 | 12.49 | 0.2390 | 0.6540 | 1.3413 | 0.0000 | 0.243 |
| 112 | 12.82 | 0.2354 | 0.7185 | 1.5146 | 0.0000 | 0.222 |
| 113 | 14.53 | 0.2609 | 0.6215 | 1.2318 | 0.0000 | 0.256 |
| 114 | 14.55 | 0.2629 | 0.6041 | 1.1878 | 0.0000 | 0.263 |
| 115 | 15.01 | 0.1844 | 0.4165 | 0.8110 | 0.0000 | 0.382 |
| 116 | 15.05 | 0.2223 | 0.5062 | 0.9841 | 0.0000 | 0.314 |
| 117 | 15.18 | 0.1623 | 0.4056 | 0.8080 | 0.0000 | 0.392 |
| 118 | 15.26 | 0.2106 | 0.5087 | 1.0024 | 0.0000 | 0.313 |
| 119 | 15.30 | 0.2892 | 0.6656 | 1.3001 | 0.0000 | 0.239 |
| 120 | 15.33 | 0.1824 | 0.4315 | 0.8480 | 0.0000 | 0.369 |
| 121 | 15.52 | 0.1869 | 0.4357 | 0.8565 | 0.0000 | 0.365 |
| 122 | 16.34 | 0.1546 | 0.3719 | 0.7330 | 0.0000 | 0.428 |
| 123 | 16.38 | 0.1567 | 0.3631 | 0.7101 | 0.0000 | 0.438 |
| 124 | 16.55 | 0.1125 | 0.2598 | 0.5064 | 0.0001 | 0.613 |
| 125 | 16.64 | 0.1544 | 0.3484 | 0.6757 | 0.0000 | 0.457 |
| 126 | 16.89 | 0.2049 | 0.4466 | 0.8635 | 0.0000 | 0.356 |
| 127 | 17.42 | 0.2197 | 0.4654 | 0.8908 | 0.0000 | 0.342 |
| 128 | 17.97 | 0.2216 | 0.5518 | 1.0819 | 0.0000 | 0.288 |
| 129 | 18.72 | 0.4998 | 1.2989 | 2.5481 | 0.0008 | 0.122 |
| 130 | 18.95 | 0.2510 | 0.4757 | 0.8834 | 0.0000 | 0.335 |
| 131 | 19.09 | 0.2994 | 0.6253 | 1.1854 | 0.0002 | 0.254 |
| 132 | 19.64 | 0.4515 | 1.2015 | 2.3665 | 0.0001 | 0.132 |
| 133 | 19.93 | 0.2047 | 0.3984 | 0.7431 | 0.0000 | 0.399 |
| 134 | 20.13 | 0.1463 | 0.2784 | 0.5155 | 0.0001 | 0.572 |
| 135 | 20.27 | 0.1103 | 0.2361 | 0.4490 | 0.0008 | 0.672 |
| 136 | 20.57 | 0.1575 | 0.3719 | 0.7164 | 0.0000 | 0.428 |
| 137 | 20.80 | 0.0363 | 0.0776 | 0.1472 | 0.0077 | 1.87 |
| 138 | 20.95 | 0.0394 | 0.0788 | 0.1478 | 0.0052 | 1.90 |
| 139 | 21.50 | 0.2133 | 0.3751 | 0.6816 | 0.0000 | 0.424 |
| 140 | 21.56 | 0.1569 | 0.2764 | 0.5018 | 0.0001 | 0.576 |
| 141 | 21.77 | 0.1219 | 0.2401 | 0.4475 | 0.0004 | 0.662 |
| 142 | 21.95 | 0.1940 | 0.3429 | 0.6239 | 0.0000 | 0.464 |
| 143 | 22.10 | 0.2676 | 0.4523 | 0.8132 | 0.0034 | 0.349 |
| 144 | 22.62 | 0.2303 | 0.4082 | 0.7411 | 0.0001 | 0.390 |
| 145 | 23.21 | 0.0884 | 0.1580 | 0.2867 | 0.0000 | 1.01 |
| 146 | 23.35 | 0.0974 | 0.1659 | 0.2975 | 0.0001 | 0.959 |
| 147 | 24.30 | 0.0697 | 0.1205 | 0.2161 | 0.0000 | 1.32 |
| 148 | 24.81 | 0.0905 | 0.1565 | 0.2800 | 0.0000 | 1.02 |
| 149 | 25.25 | 0.1843 | 0.2734 | 0.4686 | 0.0001 | 0.582 |
| 150 | 25.39 | 0.0798 | 0.1351 | 0.2399 | 0.0001 | 1.18 |

Over the whole mesh at 300 K, with the branches numbered by frequency and the means weighted by heat capacity:

| Branch | Mean THz | Heat capacity (kJ/(m³ K)) | Mean speed (km/s) | Mean width (THz) | Particle conductivity (mW/(m K)) |
| --- | --- | --- | --- | --- | --- |
| 1 | 0.60 | 19.4 | 0.806 | 0.3159 | 10.1 |
| 2 | 0.82 | 19.4 | 0.802 | 0.1580 | 11.5 |
| 3 | 1.04 | 19.4 | 0.959 | 0.1791 | 17.6 |
| 4 | 1.16 | 19.6 | 1.012 | 0.2084 | 17.5 |
| 5 | 1.28 | 19.6 | 0.659 | 0.2122 | 3.1 |
| 6 | 1.39 | 19.6 | 0.617 | 0.2940 | 2.7 |
| 7 | 1.51 | 19.6 | 0.642 | 0.2248 | 2.8 |
| 8 | 1.62 | 19.5 | 0.578 | 0.1961 | 2.2 |
| 9 | 1.72 | 19.5 | 0.474 | 0.1972 | 1.7 |
| 10 | 1.81 | 19.5 | 0.556 | 0.1813 | 2.1 |
| 11 | 1.91 | 19.5 | 0.408 | 0.2018 | 1.1 |
| 12 | 1.99 | 19.5 | 0.455 | 0.1927 | 1.4 |
| 13 | 2.08 | 19.5 | 0.368 | 0.1809 | 0.9 |
| 14 | 2.16 | 19.5 | 0.396 | 0.1839 | 1.0 |
| 15 | 2.23 | 19.5 | 0.438 | 0.1869 | 1.2 |
| 16 | 2.30 | 19.4 | 0.374 | 0.1895 | 0.9 |
| 17 | 2.38 | 19.4 | 0.418 | 0.1971 | 1.1 |
| 18 | 2.47 | 19.4 | 0.383 | 0.2013 | 0.9 |
| 19 | 2.56 | 19.4 | 0.418 | 0.1946 | 1.1 |
| 20 | 2.64 | 19.4 | 0.350 | 0.1974 | 0.8 |
| 21 | 2.73 | 19.3 | 0.431 | 0.2038 | 1.2 |
| 22 | 2.84 | 19.3 | 0.411 | 0.2142 | 1.0 |
| 23 | 2.94 | 19.3 | 0.339 | 0.2269 | 0.7 |
| 24 | 3.03 | 19.3 | 0.334 | 0.2392 | 0.6 |
| 25 | 3.11 | 19.3 | 0.340 | 0.2334 | 0.6 |
| 26 | 3.18 | 19.2 | 0.336 | 0.2294 | 0.6 |
| 27 | 3.28 | 19.2 | 0.375 | 0.2429 | 0.8 |
| 28 | 3.37 | 19.2 | 0.352 | 0.2413 | 0.7 |
| 29 | 3.46 | 19.2 | 0.334 | 0.2389 | 0.6 |
| 30 | 3.54 | 19.1 | 0.312 | 0.2557 | 0.5 |
| 31 | 3.68 | 19.1 | 0.375 | 0.2570 | 0.7 |
| 32 | 3.78 | 19.1 | 0.292 | 0.2510 | 0.4 |
| 33 | 3.85 | 19.0 | 0.273 | 0.2568 | 0.4 |
| 34 | 3.96 | 19.0 | 0.300 | 0.2636 | 0.4 |
| 35 | 4.05 | 19.0 | 0.294 | 0.2578 | 0.4 |
| 36 | 4.12 | 19.0 | 0.278 | 0.2661 | 0.3 |
| 37 | 4.21 | 18.9 | 0.333 | 0.2688 | 0.5 |
| 38 | 4.28 | 18.9 | 0.279 | 0.2667 | 0.4 |
| 39 | 4.36 | 18.9 | 0.316 | 0.2682 | 0.4 |
| 40 | 4.45 | 18.9 | 0.245 | 0.2791 | 0.3 |
| 41 | 4.53 | 18.8 | 0.286 | 0.2826 | 0.4 |
| 42 | 4.63 | 18.8 | 0.248 | 0.2628 | 0.3 |
| 43 | 4.71 | 18.8 | 0.284 | 0.2777 | 0.4 |
| 44 | 4.80 | 18.7 | 0.213 | 0.2807 | 0.2 |
| 45 | 4.90 | 18.7 | 0.264 | 0.2911 | 0.3 |
| 46 | 5.01 | 18.6 | 0.266 | 0.2966 | 0.3 |
| 47 | 5.08 | 18.6 | 0.210 | 0.2905 | 0.2 |
| 48 | 5.17 | 18.6 | 0.214 | 0.2955 | 0.2 |
| 49 | 5.29 | 18.5 | 0.250 | 0.2641 | 0.3 |
| 50 | 5.40 | 18.5 | 0.241 | 0.2892 | 0.2 |
| 51 | 5.52 | 18.4 | 0.207 | 0.2932 | 0.2 |
| 52 | 5.57 | 18.4 | 0.176 | 0.2861 | 0.1 |
| 53 | 5.65 | 18.4 | 0.209 | 0.2716 | 0.2 |
| 54 | 5.72 | 18.3 | 0.185 | 0.2713 | 0.1 |
| 55 | 5.85 | 18.3 | 0.216 | 0.2670 | 0.2 |
| 56 | 5.95 | 18.2 | 0.146 | 0.2729 | 0.1 |
| 57 | 6.03 | 18.2 | 0.272 | 0.2702 | 0.3 |
| 58 | 6.13 | 18.2 | 0.224 | 0.2721 | 0.2 |
| 59 | 6.20 | 18.1 | 0.203 | 0.2681 | 0.2 |
| 60 | 6.26 | 18.1 | 0.191 | 0.2656 | 0.2 |
| 61 | 6.34 | 18.1 | 0.182 | 0.2677 | 0.1 |
| 62 | 6.44 | 18.0 | 0.229 | 0.2635 | 0.2 |
| 63 | 6.60 | 17.9 | 0.148 | 0.2340 | 0.1 |
| 64 | 6.66 | 17.9 | 0.204 | 0.2246 | 0.2 |
| 65 | 6.74 | 17.9 | 0.155 | 0.2511 | 0.1 |
| 66 | 6.82 | 17.8 | 0.159 | 0.2319 | 0.1 |
| 67 | 6.90 | 17.8 | 0.210 | 0.2510 | 0.2 |
| 68 | 6.96 | 17.8 | 0.224 | 0.2647 | 0.2 |
| 69 | 7.12 | 17.7 | 0.315 | 0.2495 | 0.5 |
| 70 | 7.22 | 17.6 | 0.345 | 0.2584 | 0.5 |
| 71 | 7.43 | 17.5 | 0.367 | 0.2493 | 0.6 |
| 72 | 7.54 | 17.4 | 0.434 | 0.2258 | 1.1 |
| 73 | 7.62 | 17.4 | 0.258 | 0.2314 | 0.3 |
| 74 | 7.67 | 17.4 | 0.227 | 0.2195 | 0.2 |
| 75 | 7.74 | 17.3 | 0.281 | 0.2395 | 0.4 |
| 76 | 7.83 | 17.3 | 0.325 | 0.2309 | 0.5 |
| 77 | 8.00 | 17.2 | 0.191 | 0.1876 | 0.2 |
| 78 | 8.05 | 17.2 | 0.194 | 0.1946 | 0.2 |
| 79 | 8.15 | 17.1 | 0.309 | 0.2182 | 0.5 |
| 80 | 8.22 | 17.1 | 0.197 | 0.2184 | 0.2 |
| 81 | 8.29 | 17.0 | 0.152 | 0.2029 | 0.1 |
| 82 | 8.37 | 17.0 | 0.214 | 0.2225 | 0.2 |
| 83 | 8.43 | 16.9 | 0.283 | 0.2123 | 0.4 |
| 84 | 8.51 | 16.9 | 0.339 | 0.2222 | 0.6 |
| 85 | 8.63 | 16.8 | 0.344 | 0.2451 | 0.5 |
| 86 | 8.73 | 16.8 | 0.356 | 0.2388 | 0.6 |
| 87 | 8.83 | 16.7 | 0.298 | 0.2437 | 0.5 |
| 88 | 8.91 | 16.6 | 0.276 | 0.2532 | 0.3 |
| 89 | 9.00 | 16.6 | 0.282 | 0.2584 | 0.4 |
| 90 | 9.07 | 16.5 | 0.186 | 0.2603 | 0.1 |
| 91 | 9.13 | 16.5 | 0.203 | 0.2584 | 0.2 |
| 92 | 9.20 | 16.5 | 0.230 | 0.2583 | 0.2 |
| 93 | 9.28 | 16.4 | 0.278 | 0.2775 | 0.3 |
| 94 | 9.38 | 16.3 | 0.299 | 0.2797 | 0.3 |
| 95 | 9.48 | 16.3 | 0.208 | 0.2603 | 0.2 |
| 96 | 9.61 | 16.2 | 0.274 | 0.2733 | 0.4 |
| 97 | 9.68 | 16.2 | 0.171 | 0.2448 | 0.2 |
| 98 | 9.74 | 16.1 | 0.235 | 0.2547 | 0.3 |
| 99 | 9.89 | 16.0 | 0.067 | 0.2661 | 0.0 |
| 100 | 9.94 | 16.0 | 0.101 | 0.2747 | 0.0 |
| 101 | 10.14 | 15.9 | 0.102 | 0.2428 | 0.0 |
| 102 | 10.21 | 15.8 | 0.089 | 0.2822 | 0.0 |
| 103 | 10.41 | 15.7 | 0.101 | 0.3527 | 0.0 |
| 104 | 10.46 | 15.7 | 0.104 | 0.3266 | 0.0 |
| 105 | 10.92 | 15.3 | 0.234 | 0.4524 | 0.1 |
| 106 | 11.13 | 15.2 | 0.606 | 0.4511 | 0.9 |
| 107 | 11.26 | 15.1 | 0.593 | 0.4737 | 0.9 |
| 108 | 11.42 | 15.0 | 0.334 | 0.5346 | 0.2 |
| 109 | 11.57 | 14.9 | 0.228 | 0.4661 | 0.1 |
| 110 | 11.64 | 14.8 | 0.280 | 0.5097 | 0.2 |
| 111 | 12.58 | 14.2 | 0.160 | 0.6747 | 0.0 |
| 112 | 12.93 | 13.9 | 0.217 | 0.6821 | 0.1 |
| 113 | 14.60 | 12.7 | 0.167 | 0.6390 | 0.0 |
| 114 | 14.64 | 12.7 | 0.221 | 0.6032 | 0.1 |
| 115 | 15.04 | 12.4 | 0.171 | 0.4547 | 0.1 |
| 116 | 15.13 | 12.3 | 0.210 | 0.4743 | 0.1 |
| 117 | 15.19 | 12.3 | 0.185 | 0.5068 | 0.1 |
| 118 | 15.27 | 12.2 | 0.207 | 0.5023 | 0.1 |
| 119 | 15.35 | 12.2 | 0.310 | 0.4831 | 0.2 |
| 120 | 15.45 | 12.1 | 0.318 | 0.4453 | 0.2 |
| 121 | 15.92 | 11.8 | 1.230 | 0.5021 | 2.9 |
| 122 | 16.18 | 11.6 | 0.755 | 0.4023 | 1.1 |
| 123 | 16.46 | 11.4 | 0.319 | 0.3163 | 0.3 |
| 124 | 16.58 | 11.3 | 0.458 | 0.3250 | 0.5 |
| 125 | 17.08 | 10.9 | 0.595 | 0.4171 | 1.1 |
| 126 | 17.20 | 10.8 | 0.510 | 0.4812 | 0.5 |
| 127 | 17.96 | 10.3 | 0.948 | 0.7485 | 1.1 |
| 128 | 18.20 | 10.1 | 0.969 | 0.5266 | 1.2 |
| 129 | 18.72 | 9.8 | 0.421 | 0.9897 | 0.1 |
| 130 | 18.97 | 9.6 | 0.297 | 0.5704 | 0.1 |
| 131 | 19.10 | 9.5 | 0.302 | 0.6763 | 0.1 |
| 132 | 19.48 | 9.3 | 0.704 | 0.6888 | 0.5 |
| 133 | 19.82 | 9.0 | 0.679 | 0.6445 | 0.5 |
| 134 | 20.05 | 8.9 | 0.247 | 0.2937 | 0.1 |
| 135 | 20.25 | 8.8 | 0.087 | 0.2091 | 0.0 |
| 136 | 20.61 | 8.5 | 0.157 | 0.3104 | 0.0 |
| 137 | 20.80 | 8.4 | 0.103 | 0.0831 | 0.1 |
| 138 | 20.94 | 8.3 | 0.170 | 0.0646 | 0.3 |
| 139 | 21.45 | 8.0 | 0.136 | 0.3330 | 0.0 |
| 140 | 21.49 | 8.0 | 0.179 | 0.3305 | 0.1 |
| 141 | 21.84 | 7.8 | 0.235 | 0.1707 | 0.2 |
| 142 | 22.07 | 7.6 | 0.301 | 0.3015 | 0.1 |
| 143 | 22.33 | 7.5 | 0.685 | 0.4747 | 0.5 |
| 144 | 22.56 | 7.3 | 0.634 | 0.5281 | 0.4 |
| 145 | 23.27 | 6.9 | 0.398 | 0.1765 | 0.4 |
| 146 | 23.39 | 6.8 | 0.449 | 0.2027 | 0.4 |
| 147 | 24.41 | 6.3 | 0.504 | 0.1230 | 0.9 |
| 148 | 24.61 | 6.2 | 0.538 | 0.1346 | 0.8 |
| 149 | 25.13 | 5.9 | 0.631 | 0.1709 | 0.9 |
| 150 | 25.36 | 5.8 | 0.785 | 0.1647 | 1.6 |

The heat capacity comes to 2.37 MJ/(m³ K), and the last column to 0.131 W/(m K). The mean mode moves at 0.33 km/s and has a width of 0.29 THz, against a mean spacing between branches of 25.85/150 = 0.17 THz. Weighted by the particle conductivity, the median speed is 1.00 km/s, the median lifetime 0.93 ps and the median mean free path 0.78 nm.

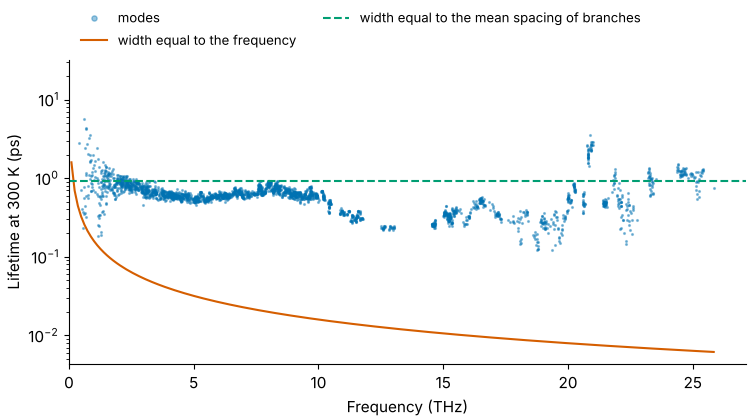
The lifetimes at 300 K of 2,500 modes of F1, picked at random from the mesh's distinct wave vectors. Modes below the dashed line overlap their neighbours, as do some above it where branches crowd. Below the solid line a mode would hardly oscillate, and 1 of those drawn lies there.

#### The conductivity

Conductivities are in W/(m K). x, y and z are the Cartesian axes in which the conventional cell's unit vectors are a = (1.000, 0.002, 0.000), b = (0.166, 0.986, 0.004), c = (0.120, 0.093, 0.988).

| T (K) | xx | yy | zz | yz | xz | xy | Mean as particles | Mean between branches | Mean in total | Width ÷ frequency, capped at 100%, mean by heat capacity |
| --- | --- | --- | --- | --- | --- | --- | --- | --- | --- | --- |
| 50 | 0.881 | 0.549 | 0.610 | −0.205 | −0.032 | 0.029 | 0.604 | 0.076 | 0.680 | 1.6% |
| 100 | 0.629 | 0.419 | 0.461 | −0.132 | −0.001 | 0.001 | 0.316 | 0.187 | 0.503 | 2.5% |
| 150 | 0.599 | 0.421 | 0.460 | −0.115 | 0.008 | −0.006 | 0.224 | 0.270 | 0.493 | 3.3% |
| 200 | 0.606 | 0.443 | 0.483 | −0.108 | 0.011 | −0.010 | 0.178 | 0.333 | 0.510 | 4.2% |
| 300 | 0.636 | 0.491 | 0.536 | −0.098 | 0.014 | −0.015 | 0.131 | 0.423 | 0.554 | 5.8% |
| 400 | 0.662 | 0.531 | 0.580 | −0.091 | 0.014 | −0.017 | 0.105 | 0.486 | 0.591 | 7.4% |
| 500 | 0.685 | 0.562 | 0.614 | −0.084 | 0.014 | −0.018 | 0.087 | 0.533 | 0.620 | 9.0% |
| 600 | 0.705 | 0.588 | 0.643 | −0.078 | 0.014 | −0.018 | 0.075 | 0.571 | 0.645 | 10.6% |
| 750 | 0.731 | 0.621 | 0.680 | −0.069 | 0.013 | −0.018 | 0.061 | 0.616 | 0.677 | 12.9% |
| 900 | 0.755 | 0.649 | 0.711 | −0.061 | 0.013 | −0.017 | 0.052 | 0.654 | 0.705 | 15.3% |

At 300 K the principal values are 0.413, 0.602 and 0.648, and the terms between branches give 76% of the mean. From 300 to 600 K the mean goes as T to the power 0.22, where particles with a classical heat capacity would give −1. The value at 50 K hangs on few modes, and is the least sure.

With the heat capacity C, the mean conductivity gives the diffusivity κ/C, which sets how fast a change of temperature spreads, and the effusivity √(κC), which sets how much heat a surface takes up.

| T (K) | κ (W/(m K)) | C (MJ/(m³ K)) | Diffusivity (mm²/s) | Effusivity (W √s/(m² K)) |
| --- | --- | --- | --- | --- |
| 100 | 0.503 | 1.20 | 0.419 | 780 |
| 300 | 0.554 | 2.37 | 0.234 | 1150 |
| 600 | 0.645 | 2.76 | 0.234 | 1330 |

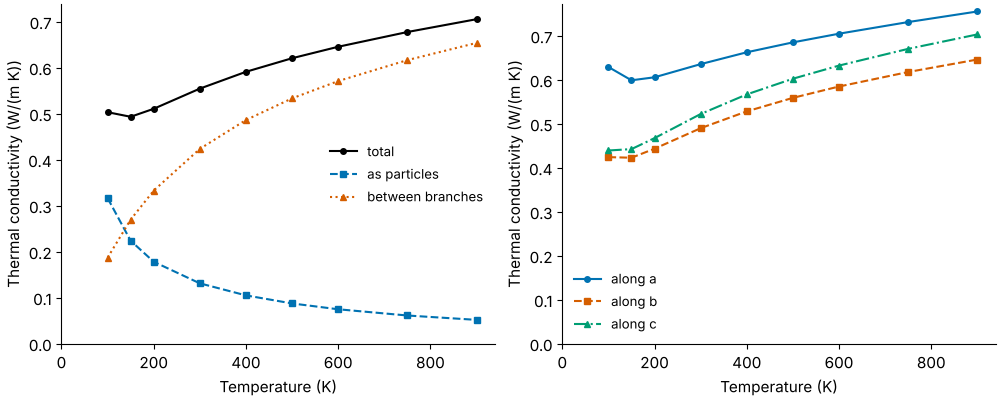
The lattice's thermal conductivity of F1, from the first run (on a mesh, with Lorentzian lines), as the mean over directions with its two parts (left), and in total along the conventional cell's axes (right).

#### Which phonons carry it

| Frequency (THz) | Particle conductivity at 300 K (mW/(m K)) |
| --- | --- |
| 0.00 to 1.29 | 59.4 |
| 1.29 to 2.58 | 21.7 |
| 2.58 to 3.88 | 9.8 |
| 3.88 to 5.17 | 4.9 |
| 5.17 to 6.46 | 2.7 |
| 6.46 to 7.75 | 4.6 |
| 7.75 to 9.04 | 5.2 |
| 9.04 to 10.34 | 2.3 |
| 10.34 to 11.63 | 2.4 |
| 11.63 to 12.92 | 0.2 |
| 12.92 to 14.21 | 0.0 |
| 14.21 to 15.50 | 0.8 |
| 15.50 to 16.80 | 4.8 |
| 16.80 to 18.09 | 3.0 |
| 18.09 to 19.38 | 1.4 |
| 19.38 to 20.67 | 1.0 |
| 20.67 to 21.97 | 0.7 |
| 21.97 to 23.26 | 1.2 |
| 23.26 to 24.55 | 1.8 |
| 24.55 to 25.84 | 3.2 |

| Mean free path up to (nm) | Share of the particle conductivity |
| --- | --- |
| 0.060 | 0.3% |
| 0.12 | 2.6% |
| 0.24 | 13.5% |
| 0.48 | 35.3% |
| 0.96 | 54.6% |
| 1.9 | 64.7% |
| 3.9 | 71.7% |
| 7.7 | 80.5% |

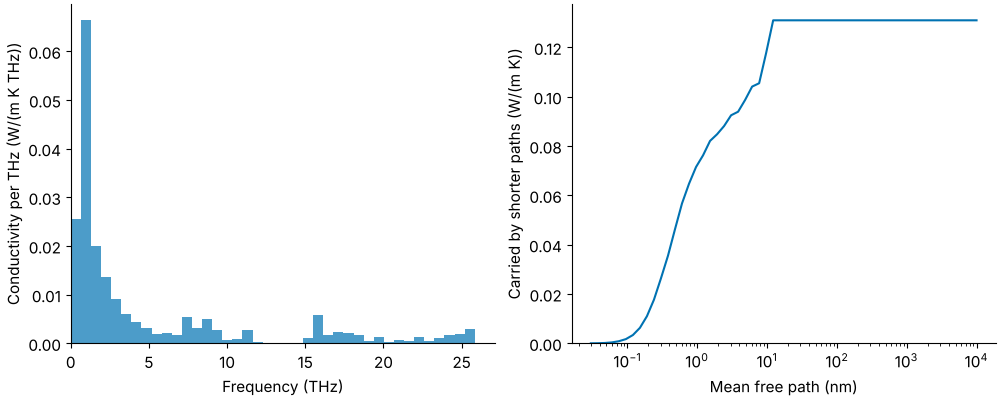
Which phonons of F1 carry the particle part of the conductivity at 300 K, by frequency (left) and accumulated over mean free path (right). Half of it comes from under 1.5 THz, and half from paths shorter than 0.78 nm.

Walls a distance L apart add a rate of about v/L to each mode. This is the mean conductivity with them, taking the terms between branches as unchanged, beside that of an isotopically pure crystal.

| T (K) | Large crystal | L = 10 nm | L = 30 nm | L = 100 nm | L = 1,000 nm | No isotopes |
| --- | --- | --- | --- | --- | --- | --- |
| 100 | 0.503 | 0.378 | 0.431 | 0.472 | 0.499 | 0.503 |
| 300 | 0.554 | 0.531 | 0.544 | 0.551 | 0.554 | 0.554 |
| 600 | 0.645 | 0.638 | 0.642 | 0.644 | 0.645 | 0.645 |

#### Convergence

At 300 K, as means over directions in W/(m K):

| Run | Wave vectors | Range of the constants (Å) | As particles | Between branches | Total |
| --- | --- | --- | --- | --- | --- |
| Main | 84 | 5.37 | 0.131 | 0.423 | 0.554 |
| Coarser mesh | 36 | 5.37 | 0.102 | 0.428 | 0.530 |
| Coarser mesh and shorter range | 36 | 4.40 | 0.119 | 0.421 | 0.540 |

The runs' differences give an error bar on the mean at 300 K. Where the finer mesh gives more, what a mesh misses is taken to go as its spacing.

| Source | Arithmetic | Change (W/(m K)) |
| --- | --- | --- |
| Mesh, carried on to an endless one | (0.554 − 0.530)/(∛(84/36) − 1) | 0.074 |
| Range of the constants | 0.540 − 0.530 | 0.010 |

The root of the sum of their squares is 0.075 W/(m K).

A finite mesh misses the longest sound waves, and relaxation times treat collisions that keep the crystal momentum as if they resisted the flow. Both tend to make the value too low, and leaving out four-phonon scattering and defects makes it too high.

### The polymorph's values

At 300 K the mean is 0.55 ± 0.07 W/(m K). That bar is the mean's alone, and covers the mesh and the range of the third-order constants, but those constants weren't tested against DFT for F1. It doesn't cover the harmonic supercell's size, four-phonon scattering, the shift of frequencies with temperature or defects, which may matter more.

At 300 K F1 conducts 0.635, 0.490 and 0.522 W/(m K) along its conventional axes a, b and c. Half of its particle part comes from mean free paths under 0.78 nm, and grains of 30 nm would bring the mean down to 0.544 W/(m K).

The potential has no spins, so magnetic order, its heat capacity and its coupling to the lattice are left out. In F1 52% of the rms force at 600 K isn't harmonic, so its values at that temperature and above are rough. No separate long-range electric term is added to the phonons, so the splitting of longitudinal from transverse optical modes is missing at Γ and rough near it. The values are for a perfect crystal, and assume that the phase survives at each temperature.

The terms between branches here have Lorentzian lines, which overstate the pairs of modes that lie far apart in frequency. A rough test took the modes as damped oscillators instead, with 16 wave vectors, a small supercell and the widths found before. At 300 K it lowers the mean conductivity of F1 by 10%, or 15% in the worst direction. So the values with Lorentzians are probably too high by about that much, which their bars don't cover.

Further known sources of error: the Lorentzian lines, which overstate the terms between branches.

## Inelastic neutron scattering of polymorph F1

The phonons here are calculated in the learned interatomic potential that was used for the structure search.

A neutron that creates a phonon loses that phonon's energy, so the scattering at each momentum transfer Q maps the spectrum. For one mode of angular frequency ω and eigenvector e, the strength is |Σ b·exp(−Q·U·Q/2)·(Q·e)/√m|²·(n + 1)·ħ/(2ω). Σ runs over the primitive cell's N atoms, b is the natural element's coherent scattering length in pymatgen's table, U the atom's mean square displacement, m its mass and n the mode's occupation. The dynamical matrix is taken at Q with the atoms' positions in its phases, so e already holds the phase factor through which the atoms interfere. S(Q, E) is the sum of the strengths in an energy bin, averaged over the directions of Q, and divided by N and by the bin's width. Modes under 0.1 THz are left out.

Polymorph F1's values are those of ordering F1-1 (P1, 50 atoms) alone. It stands for 100% of the weight at 300 K, which is its own and that of any other orderings that weren't calculated and are assigned to it. It is periodic, so disorder among the sites isn't included.

### Polymorph F1

The phonons are the learned potential's, from a supercell of 3050 atoms. In each of 40 shells of Q, 0.25 1/Å thick, 100 vectors were drawn at random. The table gives S(Q, E) in thousandths of fm² per meV and atom, averaged over ranges of Q in 1/Å. Empty rows are skipped. Below the optical modes the scattering comes from few of the vectors, and is the least sure. Warming fills the low modes, but its thermal factor also weakens every one-phonon line, so the warm spectrum can lie under the cold one at high energies.

| Energy (meV) | 20 K, Q 0 to 2 | 20 K, Q 2 to 4 | 20 K, Q 4 to 6 | 20 K, Q 6 to 8 | 20 K, Q 8 to 10 | 300 K, Q 2 to 10 |
| --- | --- | --- | --- | --- | --- | --- |
| 0.0 to 2.6 | 1.5 | 31.8 | 64.6 | 140.0 | 139.3 | 327.0 |
| 2.6 to 5.2 | 3.1 | 48.0 | 125.6 | 197.0 | 255.5 | 311.9 |
| 5.2 to 7.8 | 3.0 | 52.4 | 129.8 | 216.2 | 278.3 | 259.8 |
| 7.8 to 10.3 | 2.9 | 56.8 | 136.3 | 218.0 | 292.1 | 208.5 |
| 10.3 to 12.9 | 2.2 | 40.8 | 97.4 | 156.9 | 210.3 | 128.5 |
| 12.9 to 15.5 | 1.8 | 30.1 | 74.7 | 120.0 | 159.8 | 87.6 |
| 15.5 to 18.1 | 2.1 | 31.2 | 73.1 | 118.7 | 164.7 | 76.0 |
| 18.1 to 20.7 | 2.1 | 24.1 | 57.2 | 96.0 | 134.3 | 53.5 |
| 20.7 to 23.3 | 2.2 | 23.1 | 55.2 | 89.7 | 125.8 | 48.2 |
| 23.3 to 25.9 | 2.3 | 20.4 | 52.0 | 85.8 | 120.4 | 42.3 |
| 25.9 to 28.4 | 2.5 | 17.8 | 44.1 | 73.0 | 102.4 | 33.5 |
| 28.4 to 31.0 | 1.9 | 11.5 | 27.5 | 48.2 | 65.0 | 21.5 |
| 31.0 to 33.6 | 3.2 | 15.6 | 38.3 | 66.2 | 92.2 | 25.1 |
| 33.6 to 36.2 | 3.0 | 13.3 | 33.3 | 60.3 | 79.4 | 21.1 |
| 36.2 to 38.8 | 3.3 | 12.7 | 31.5 | 58.4 | 81.5 | 22.2 |
| 38.8 to 41.4 | 2.9 | 9.3 | 24.1 | 43.6 | 64.1 | 18.6 |
| 41.4 to 44.0 | 1.8 | 5.6 | 15.3 | 29.1 | 39.7 | 12.0 |
| 44.0 to 46.5 | 0.5 | 2.2 | 6.5 | 10.7 | 17.5 | 4.9 |
| 46.5 to 49.1 | 0.9 | 4.4 | 11.3 | 20.8 | 28.7 | 9.1 |
| 49.1 to 51.7 | 0.0 | 0.1 | 0.3 | 0.4 | 0.7 | 0.2 |
| 51.7 to 54.3 | 0.3 | 2.4 | 6.5 | 11.9 | 15.6 | 5.3 |
| 59.5 to 62.1 | 0.2 | 2.4 | 6.2 | 11.2 | 15.0 | 4.8 |
| 62.1 to 64.6 | 0.7 | 6.4 | 16.6 | 28.3 | 42.6 | 12.6 |
| 64.6 to 67.2 | 0.2 | 1.7 | 4.3 | 7.3 | 10.8 | 3.1 |
| 67.2 to 69.8 | 0.3 | 2.2 | 5.6 | 9.7 | 13.9 | 3.8 |
| 69.8 to 72.4 | 0.3 | 2.0 | 4.7 | 8.1 | 12.4 | 3.4 |
| 72.4 to 75.0 | 0.1 | 1.0 | 2.5 | 4.0 | 6.1 | 1.7 |
| 75.0 to 77.6 | 0.2 | 1.4 | 3.5 | 5.8 | 7.8 | 2.2 |
| 77.6 to 80.2 | 0.6 | 2.1 | 5.5 | 10.2 | 15.6 | 4.2 |
| 80.2 to 82.8 | 0.3 | 1.7 | 4.3 | 7.5 | 10.6 | 2.6 |
| 82.8 to 85.3 | 0.5 | 2.2 | 5.8 | 9.5 | 14.5 | 2.7 |
| 85.3 to 87.9 | 0.4 | 1.7 | 4.5 | 7.5 | 12.1 | 2.6 |
| 87.9 to 90.5 | 0.6 | 2.2 | 5.7 | 10.8 | 15.2 | 3.5 |
| 90.5 to 93.1 | 0.2 | 1.5 | 3.7 | 6.5 | 9.3 | 1.9 |
| 93.1 to 95.7 | 0.1 | 0.4 | 1.1 | 1.9 | 2.7 | 0.7 |
| 95.7 to 98.3 | 0.3 | 1.2 | 3.3 | 6.2 | 7.9 | 2.1 |
| 98.3 to 100.9 | 0.0 | 0.2 | 0.3 | 0.7 | 1.3 | 0.3 |
| 100.9 to 103.4 | 0.2 | 1.0 | 2.5 | 4.4 | 5.7 | 1.5 |
| 103.4 to 106.0 | 0.1 | 0.8 | 2.1 | 3.7 | 5.1 | 1.4 |
| 106.0 to 108.6 | 0.0 | 0.0 | 0.1 | 0.3 | 0.5 | 0.1 |

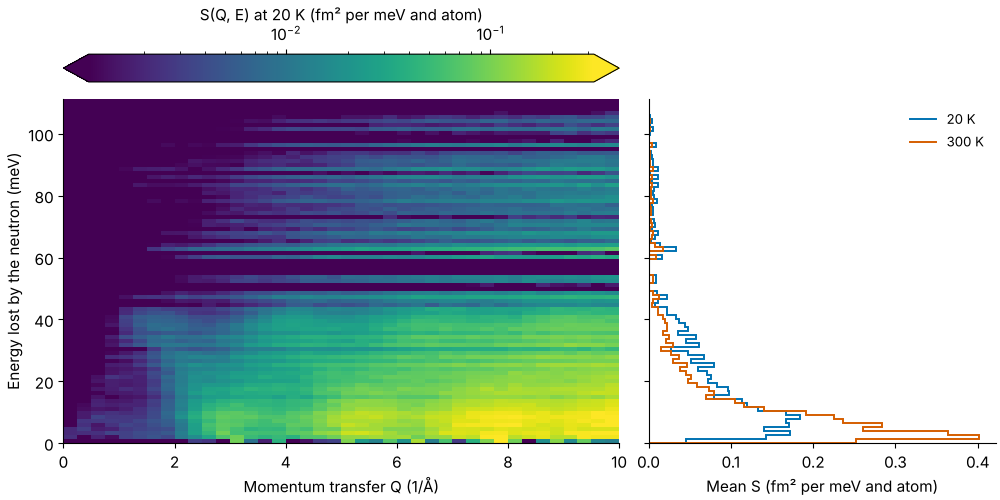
The coherent one-phonon scattering by a powder of F1 at 20 K (left, on a logarithmic scale), and its mean over Q from 2 to 10 1/Å at two temperatures (right). The speckle comes from sampling 100 vectors in each shell of Q.

These are the peaks of the mean spectrum at 20 K. A peak is a bin, 1.29 meV wide, that stands over three combined standard errors above the dip between it and any higher one. The search starts after the first bin that lies wholly above 0.1 THz, and at most the ten highest are listed.

| Energy (meV) | THz | S (fm² per meV and atom) | Standard error of S over ten batches of directions |
| --- | --- | --- | --- |
| 3.2 | 0.78 | 0.1724 | ±0.0055 |
| 8.4 | 2.03 | 0.1841 | ±0.0017 |
| 16.2 | 3.91 | 0.0974 | ±0.0008 |
| 21.3 | 5.16 | 0.0761 | ±0.0011 |
| 25.2 | 6.10 | 0.0790 | ±0.0007 |
| 27.8 | 6.72 | 0.0676 | ±0.0007 |
| 31.7 | 7.66 | 0.0610 | ±0.0007 |
| 34.3 | 8.29 | 0.0571 | ±0.0009 |
| 36.9 | 8.91 | 0.0474 | ±0.0005 |
| 62.7 | 15.16 | 0.0334 | ±0.0003 |

### Limits

As a test, six supercells were drawn from the harmonic phonons' own distribution of displacements, with zero-point motion. This is the rms force that the harmonic constants miss in them, as a share of the whole, at the first of 100, 300 and 600 K where it passes 40%. The test's supercell is smaller than the phonons', and has harmonic constants of its own. A large share need not shift an element's mean frequency much.

| T (K) | All atoms of F1 | F | V | Sb | Ce |
| --- | --- | --- | --- | --- | --- |
| 600 | 52% | 57% | 45% | 39% | 56% |

The bars cover the sampling alone. Incoherent scattering, absorption, scattering by several phonons and the modes' widths are left out, as is which Q and E an instrument can reach. In F1 52% of the rms force at 600 K isn't harmonic, so its values at that temperature and above are rough. No separate long-range electric term is added to the phonons, so the splitting of longitudinal from transverse optical modes is missing at Γ and rough near it. The potential has no spins, and magnetic scattering is left out.

## Powder patterns and thermal motion of polymorph F1

DFT here is VASP in r²SCAN+rVV10.

The phonons here are calculated in the learned interatomic potential that was used for the structure search.

A powder pattern is how a laboratory would recognise the phase. The lines' places follow from the cell by Bragg's law, λ = 2d sin θ, and their strengths from the structure factor F = Σ f·exp(−2π² g·U·g)·exp(2πi g·r), summed over the atoms. Here g is the reciprocal vector of length 1/d, r an atom's place, U its tensor of mean square displacements, and f its scattering strength. For X-rays f starts at the atomic number and falls with sin θ/λ, and for neutrons it's a fixed length, which doesn't grow with the atomic number. Both come from standard tables for neutral, natural atoms. The wavelength is set to λ = 1.5406 Å (copper Kα₁) throughout.

Polymorph F1's values are those of ordering F1-1 (P1, 50 atoms) alone. It stands for 100% of the weight at 300 K, which is its own and that of any other orderings that weren't calculated and are assigned to it. It is periodic, so disorder among the sites isn't included.

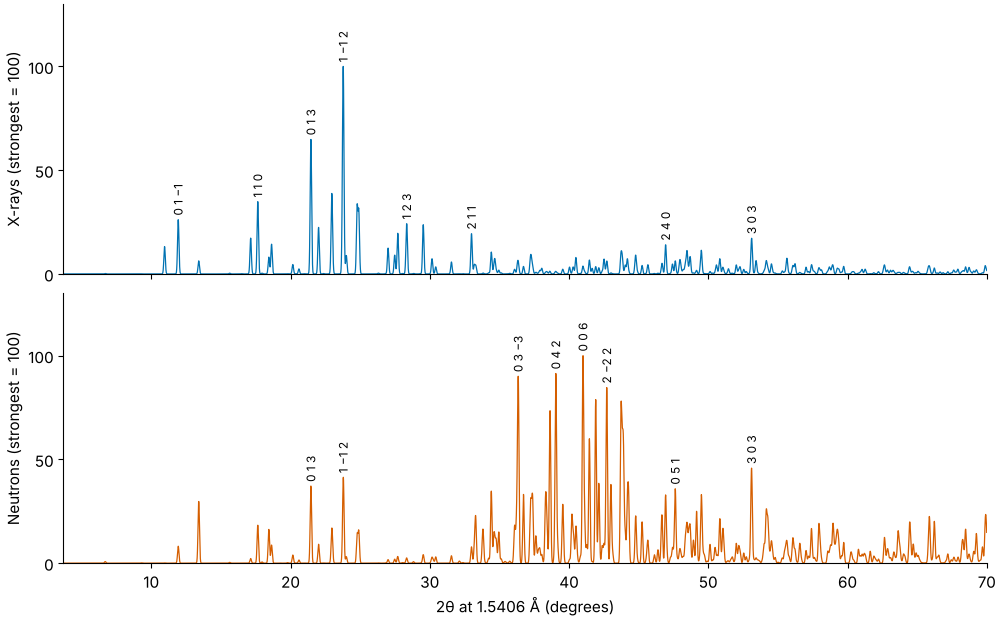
The calculated powder pattern of F1, for X-rays (top) and neutrons (bottom). Lines are given a full width of 0.12°, and some strong peaks are labelled, in the conventional cell of F1, by the reflection that adds the most at their top.

### Polymorph F1

DFT's static cell, in P1, has a = 5.479, b = 9.684 and c = 13.346 Å, with α = 83.8°, β = 83.1° and γ = 80.5°. No thermal expansion could be calculated for it, so that cell is used, and a warm sample's lines would shift.

#### Thermal motion

An atom of mass m has U = Σ E·e·e*/(m·ω²), averaged over the mesh's wave vectors and summed over the branches, where E is a mode's energy with its zero-point part and e the atom's part of its eigenvector. These come from the learned potential's harmonic phonons, on a mesh of 12×6×4. A finite mesh misses a little of the longest waves' motion. At 300 K the distinct sites have the following, in Å², with B = 8π²U for the mean.

| Element and Wyckoff letter | x | y | z | Least U | Middle | Greatest | Mean U | B |
| --- | --- | --- | --- | --- | --- | --- | --- | --- |
| F a | 0.7182 | 0.7642 | 0.4032 | 0.0093 | 0.0290 | 0.0411 | 0.0265 | 2.09 |
| F a | 0.0733 | 0.0473 | 0.2640 | 0.0087 | 0.0196 | 0.0320 | 0.0201 | 1.59 |
| F a | 0.2271 | 0.8049 | 0.7657 | 0.0119 | 0.0386 | 0.0458 | 0.0321 | 2.53 |
| F a | 0.4206 | 0.8779 | 0.5724 | 0.0172 | 0.0312 | 0.1375 | 0.0619 | 4.89 |
| F a | 0.2779 | 0.9304 | 0.9549 | 0.0126 | 0.0219 | 0.0410 | 0.0252 | 1.99 |
| F a | 0.4282 | 0.9112 | 0.1463 | 0.0122 | 0.0178 | 0.0212 | 0.0171 | 1.35 |
| F a | 0.7469 | 0.2273 | 0.5688 | 0.0133 | 0.0245 | 0.0419 | 0.0266 | 2.10 |
| F a | 0.0024 | 0.0699 | 0.7849 | 0.0157 | 0.0268 | 0.0371 | 0.0265 | 2.09 |
| F a | 0.9431 | 0.9490 | 0.6211 | 0.0208 | 0.0242 | 0.0519 | 0.0323 | 2.55 |
| F a | 0.5523 | 0.0125 | 0.2998 | 0.0104 | 0.0179 | 0.0290 | 0.0191 | 1.51 |
| F a | 0.1782 | 0.8050 | 0.3765 | 0.0100 | 0.0242 | 0.0467 | 0.0270 | 2.13 |
| F a | 0.4870 | 0.0233 | 0.7350 | 0.0201 | 0.0270 | 0.1077 | 0.0516 | 4.08 |
| F a | 0.0547 | 0.6543 | 0.5825 | 0.0098 | 0.0189 | 0.0287 | 0.0191 | 1.51 |
| F a | 0.8143 | 0.0122 | 0.4357 | 0.0134 | 0.0292 | 0.0362 | 0.0262 | 2.07 |
| F a | 0.1203 | 0.2278 | 0.4121 | 0.0140 | 0.0339 | 0.0398 | 0.0292 | 2.31 |
| F a | 0.2143 | 0.1538 | 0.5979 | 0.0116 | 0.0241 | 0.0454 | 0.0270 | 2.13 |
| F a | 0.2669 | 0.4185 | 0.4912 | 0.0128 | 0.0227 | 0.0315 | 0.0224 | 1.76 |
| F a | 0.3050 | 0.2594 | 0.2298 | 0.0120 | 0.0200 | 0.0312 | 0.0211 | 1.67 |
| F a | 0.8971 | 0.8430 | 0.2195 | 0.0146 | 0.0238 | 0.0445 | 0.0277 | 2.18 |
| F a | 0.5862 | 0.5960 | 0.6207 | 0.0107 | 0.0218 | 0.0296 | 0.0207 | 1.63 |
| F a | 0.1068 | 0.2969 | 0.8769 | 0.0087 | 0.0215 | 0.0413 | 0.0238 | 1.88 |
| F a | 0.6759 | 0.4872 | 0.8059 | 0.0090 | 0.0183 | 0.0269 | 0.0181 | 1.43 |
| F a | 0.7502 | 0.3119 | 0.2755 | 0.0116 | 0.0363 | 0.0512 | 0.0330 | 2.61 |
| F a | 0.9595 | 0.3963 | 0.0850 | 0.0180 | 0.0353 | 0.1180 | 0.0571 | 4.51 |
| F a | 0.7927 | 0.4557 | 0.4577 | 0.0124 | 0.0227 | 0.0344 | 0.0232 | 1.83 |
| F a | 0.9547 | 0.4030 | 0.6450 | 0.0138 | 0.0166 | 0.0203 | 0.0169 | 1.33 |
| F a | 0.2444 | 0.7184 | 0.0844 | 0.0127 | 0.0251 | 0.0460 | 0.0279 | 2.20 |
| F a | 0.5129 | 0.5761 | 0.2922 | 0.0171 | 0.0232 | 0.0384 | 0.0262 | 2.07 |
| F a | 0.4792 | 0.4557 | 0.1243 | 0.0192 | 0.0197 | 0.0631 | 0.0340 | 2.69 |
| F a | 0.1466 | 0.5412 | 0.7668 | 0.0106 | 0.0148 | 0.0327 | 0.0193 | 1.53 |
| F a | 0.5778 | 0.2492 | 0.9092 | 0.0100 | 0.0241 | 0.0633 | 0.0324 | 2.56 |
| F a | 0.0023 | 0.5360 | 0.2500 | 0.0188 | 0.0270 | 0.0686 | 0.0381 | 3.01 |
| F a | 0.6739 | 0.1303 | 0.1147 | 0.0094 | 0.0194 | 0.0301 | 0.0196 | 1.55 |
| F a | 0.2959 | 0.5015 | 0.9383 | 0.0151 | 0.0250 | 0.0498 | 0.0300 | 2.37 |
| F a | 0.6106 | 0.7041 | 0.9272 | 0.0130 | 0.0306 | 0.0391 | 0.0275 | 2.17 |
| F a | 0.7237 | 0.6658 | 0.1114 | 0.0114 | 0.0217 | 0.0332 | 0.0221 | 1.75 |
| F a | 0.7467 | 0.9138 | 0.9918 | 0.0116 | 0.0236 | 0.0314 | 0.0222 | 1.75 |
| F a | 0.7513 | 0.7444 | 0.7375 | 0.0136 | 0.0228 | 0.0308 | 0.0224 | 1.77 |
| F a | 0.4451 | 0.3295 | 0.7231 | 0.0174 | 0.0270 | 0.0451 | 0.0298 | 2.36 |
| F a | 0.2106 | 0.1419 | 0.0741 | 0.0107 | 0.0195 | 0.0304 | 0.0202 | 1.59 |
| V a | 0.3749 | 0.0954 | 0.1919 | 0.0081 | 0.0094 | 0.0117 | 0.0097 | 0.77 |
| V a | 0.8830 | 0.9086 | 0.3361 | 0.0082 | 0.0095 | 0.0159 | 0.0112 | 0.88 |
| V a | 0.9980 | 0.3062 | 0.5192 | 0.0120 | 0.0125 | 0.0150 | 0.0132 | 1.04 |
| V a | 0.8591 | 0.5825 | 0.6976 | 0.0085 | 0.0096 | 0.0131 | 0.0104 | 0.82 |
| V a | 0.3750 | 0.3960 | 0.8402 | 0.0081 | 0.0090 | 0.0197 | 0.0123 | 0.97 |
| V a | 0.4912 | 0.7963 | 0.0286 | 0.0104 | 0.0128 | 0.0143 | 0.0125 | 0.99 |
| Sb a | 0.2231 | 0.9707 | 0.6801 | 0.0107 | 0.0164 | 0.0322 | 0.0198 | 1.56 |
| Sb a | 0.7477 | 0.4790 | 0.1909 | 0.0105 | 0.0178 | 0.0258 | 0.0181 | 1.43 |
| Ce a | 0.4210 | 0.6263 | 0.4695 | 0.0071 | 0.0085 | 0.0256 | 0.0137 | 1.08 |
| Ce a | 0.9348 | 0.1112 | 0.9647 | 0.0074 | 0.0088 | 0.0180 | 0.0114 | 0.90 |

| T (K) | Mean U of F | Mean U of V | Mean U of Sb | Mean U of Ce |
| --- | --- | --- | --- | --- |
| 0 | 0.0051 | 0.0018 | 0.0017 | 0.0014 |
| 100 | 0.0106 | 0.0043 | 0.0065 | 0.0044 |
| 200 | 0.0189 | 0.0079 | 0.0127 | 0.0085 |
| 300 | 0.0276 | 0.0115 | 0.0189 | 0.0126 |
| 400 | 0.0364 | 0.0153 | 0.0252 | 0.0167 |
| 600 | 0.0542 | 0.0227 | 0.0377 | 0.0250 |
| 900 | 0.0810 | 0.0340 | 0.0565 | 0.0374 |

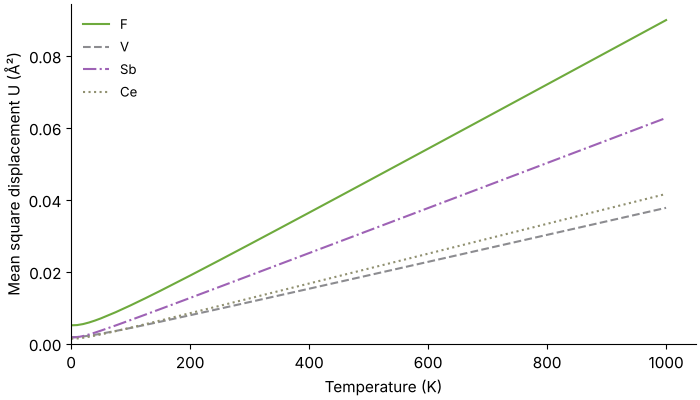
The harmonic mean square displacement along one direction in F1, averaged over directions and over each element's atoms. What remains at 0 K is zero-point motion.

#### The strongest X-ray line, worked through

For 1 −1 2, d = 3.7366 Å, so 2θ = 23.79° and sin θ/λ = 0.1338 per Å. Each element's sum is over its atoms in the calculated cell of 50, and holds their phases and thermal factors.

| Element | f (electrons) | Sum, real part | Imaginary part |
| --- | --- | --- | --- |
| F | 7.82 | −2.174 | −4.925 |
| V | 19.23 | −2.213 | −5.285 |
| Sb | 45.10 | −1.312 | −1.427 |
| Ce | 50.67 | −0.083 | −1.970 |

Adding f times each sum gives |F| = 328.2 electrons. The line's strength is |F|² times the number of equivalent reflections, 2, times the Lorentz and polarisation factor (1 + cos²2θ)/(sin²θ·cos θ) = 44.2. Neutrons have the same form without the factor 1 + cos²2θ.

#### Lines

From 2θ = 3.1° to 70°, 380 distinct reflections reach 1% of the strongest for X-rays or for neutrons. These are the 150 strongest. Reflections that overlap are listed apart.

| h k l | d (Å) | 2θ (°) | Equivalents | X-ray F (electrons) | X-ray strength (strongest = 100) | Neutron F (fm) | Neutron strength (strongest = 100) |
| --- | --- | --- | --- | --- | --- | --- | --- |
| 0 1 1 | 8.0692 | 10.96 | 2 | 61.1 | 17.0 | 1.2 | 0.1 |
| 0 1 −1 | 7.4078 | 11.94 | 2 | 93.9 | 33.7 | 11.0 | 9.4 |
| 0 0 2 | 6.5982 | 13.41 | 2 | 51.8 | 8.1 | 23.5 | 34.4 |
| 1 0 1 | 5.1696 | 17.14 | 2 | 110.2 | 22.2 | 8.2 | 2.6 |
| 1 1 0 | 5.0214 | 17.65 | 2 | 161.3 | 44.8 | 24.1 | 21.2 |
| 1 0 −1 | 4.8068 | 18.44 | 2 | 81.4 | 10.4 | 23.8 | 18.8 |
| 0 2 0 | 4.7569 | 18.64 | 2 | 109.4 | 18.4 | 17.6 | 10.1 |
| 0 1 3 | 4.1369 | 21.46 | 2 | 269.3 | 83.5 | 41.7 | 43.0 |
| 0 2 2 | 4.0346 | 22.01 | 2 | 162.6 | 28.9 | 21.1 | 10.5 |
| 1 2 1 | 3.8704 | 22.96 | 2 | 207.8 | 43.2 | 26.3 | 15.0 |
| 0 1 −3 | 3.8626 | 23.01 | 2 | 91.3 | 8.3 | 16.0 | 5.6 |
| 1 1 −2 | 3.7436 | 23.75 | 2 | 204.3 | 38.9 | 12.9 | 3.4 |
| 1 −1 2 | 3.7366 | 23.79 | 2 | 328.2 | 100.0 | 47.4 | 45.6 |
| 0 2 −2 | 3.7039 | 24.01 | 2 | 112.1 | 11.4 | 13.5 | 3.6 |
| −1 1 2 | 3.5894 | 24.78 | 2 | 205.2 | 35.9 | 28.5 | 15.3 |
| 1 2 −1 | 3.5726 | 24.90 | 2 | 210.7 | 37.5 | 30.3 | 17.1 |
| 0 0 4 | 3.2991 | 27.01 | 2 | 150.1 | 16.0 | 11.1 | 2.0 |
| 1 0 −3 | 3.2431 | 27.48 | 2 | 130.5 | 11.7 | 12.0 | 2.2 |
| −1 2 1 | 3.2175 | 27.70 | 2 | 185.6 | 23.2 | 13.4 | 2.7 |
| 0 3 1 | 3.1485 | 28.32 | 2 | 147.8 | 14.0 | 11.6 | 2.0 |
| 1 2 3 | 3.1449 | 28.36 | 2 | 170.9 | 18.7 | 8.2 | 1.0 |
| 0 3 −1 | 3.0223 | 29.53 | 2 | 227.9 | 30.5 | 18.8 | 4.7 |
| 1 1 4 | 2.9606 | 30.16 | 2 | 127.7 | 9.2 | 13.9 | 2.5 |
| 1 2 −3 | 2.7128 | 32.99 | 2 | 126.7 | 7.4 | 24.2 | 6.4 |
| 2 1 1 | 2.7123 | 33.00 | 2 | 194.1 | 17.4 | 15.6 | 2.6 |
| 1 −1 4 | 2.6964 | 33.20 | 2 | 107.2 | 5.3 | 26.3 | 7.4 |
| 0 3 3 | 2.6897 | 33.28 | 2 | 3.5 | 0.0 | 36.5 | 14.3 |
| 2 0 0 | 2.6877 | 33.31 | 2 | 100.3 | 4.6 | 31.1 | 10.4 |
| 1 −2 3 | 2.6512 | 33.78 | 2 | 5.9 | 0.0 | 25.9 | 7.0 |
| −1 2 3 | 2.6475 | 33.83 | 2 | 35.2 | 0.5 | 36.5 | 13.9 |
| 0 1 5 | 2.6042 | 34.41 | 2 | 66.0 | 1.8 | 32.5 | 10.7 |
| 0 2 −4 | 2.6035 | 34.42 | 2 | 166.8 | 11.8 | 54.1 | 29.6 |
| 1 1 −4 | 2.5907 | 34.59 | 2 | 82.7 | 2.9 | 34.8 | 12.1 |
| −1 1 4 | 2.5861 | 34.66 | 2 | 81.9 | 2.8 | 27.6 | 7.6 |
| 2 1 −1 | 2.5775 | 34.78 | 2 | 64.6 | 1.7 | 32.7 | 10.6 |
| 1 −3 0 | 2.5647 | 34.96 | 2 | 75.9 | 2.4 | 42.1 | 17.4 |
| 0 1 −5 | 2.4863 | 36.10 | 2 | 80.0 | 2.4 | 42.9 | 17.1 |
| 2 −1 1 | 2.4786 | 36.21 | 2 | 10.1 | 0.0 | 42.7 | 16.7 |
| 1 0 5 | 2.4730 | 36.30 | 2 | 118.8 | 5.3 | 53.7 | 26.4 |
| 0 3 −3 | 2.4693 | 36.35 | 2 | 69.6 | 1.8 | 82.1 | 61.6 |
| 2 2 2 | 2.4681 | 36.37 | 2 | 96.4 | 3.5 | 56.7 | 29.4 |
| 2 1 3 | 2.4449 | 36.73 | 2 | 112.9 | 4.7 | 65.4 | 38.3 |
| −2 1 1 | 2.4138 | 37.22 | 2 | 145.0 | 7.5 | 53.5 | 25.0 |
| −1 3 2 | 2.4094 | 37.29 | 2 | 146.9 | 7.7 | 44.2 | 17.0 |
| 2 2 −1 | 2.4035 | 37.39 | 2 | 34.3 | 0.4 | 30.2 | 7.9 |
| 2 0 −2 | 2.4034 | 37.39 | 2 | 103.2 | 3.8 | 52.8 | 24.2 |
| 2 1 −2 | 2.3902 | 37.60 | 2 | 47.6 | 0.8 | 37.8 | 12.3 |
| 1 −3 2 | 2.3720 | 37.90 | 2 | 79.2 | 2.1 | 29.9 | 7.6 |
| 1 2 5 | 2.3480 | 38.30 | 2 | 40.7 | 0.6 | 55.2 | 25.3 |
| 1 2 −4 | 2.3449 | 38.36 | 2 | 41.6 | 0.6 | 44.2 | 16.2 |
| 1 −2 4 | 2.3414 | 38.41 | 2 | 54.3 | 1.0 | 40.4 | 13.5 |
| 2 2 3 | 2.3303 | 38.60 | 2 | 56.3 | 1.0 | 42.3 | 14.7 |
| 1 4 1 | 2.3282 | 38.64 | 2 | 48.6 | 0.8 | 94.7 | 73.3 |
| 1 −1 5 | 2.3081 | 38.99 | 2 | 42.0 | 0.6 | 33.1 | 8.8 |
| 0 4 2 | 2.3046 | 39.05 | 2 | 62.9 | 1.3 | 111.6 | 100.0 |
| 1 3 −3 | 2.2977 | 39.18 | 2 | 41.0 | 0.5 | 35.4 | 10.0 |
| 1 0 −5 | 2.2773 | 39.54 | 2 | 86.4 | 2.3 | 56.6 | 25.1 |
| −2 1 2 | 2.2745 | 39.59 | 2 | 35.7 | 0.4 | 27.2 | 5.8 |
| 2 2 −2 | 2.2413 | 40.20 | 2 | 22.0 | 0.1 | 58.3 | 25.9 |
| 2 1 4 | 2.2350 | 40.32 | 2 | 66.7 | 1.3 | 43.4 | 14.3 |
| 1 4 −1 | 2.2261 | 40.49 | 2 | 179.0 | 9.5 | 35.9 | 9.7 |
| 2 3 0 | 2.2256 | 40.50 | 2 | 48.3 | 0.7 | 33.7 | 8.5 |
| 2 −2 0 | 2.2001 | 40.99 | 2 | 110.0 | 3.5 | 75.2 | 41.5 |
| 0 0 6 | 2.1994 | 41.00 | 2 | 64.4 | 1.2 | 92.3 | 62.6 |
| 2 0 4 | 2.1987 | 41.02 | 2 | 19.0 | 0.1 | 38.1 | 10.6 |
| 2 0 −3 | 2.1943 | 41.10 | 2 | 53.3 | 0.8 | 38.1 | 10.6 |
| 1 −3 3 | 2.1937 | 41.12 | 2 | 51.3 | 0.8 | 43.3 | 13.7 |
| 2 −2 1 | 2.1856 | 41.27 | 2 | 23.1 | 0.2 | 35.7 | 9.3 |
| 2 1 −3 | 2.1767 | 41.45 | 2 | 83.9 | 2.0 | 49.6 | 17.7 |
| 0 4 −2 | 2.1760 | 41.46 | 2 | 153.4 | 6.6 | 83.9 | 50.7 |
| 2 2 4 | 2.1536 | 41.92 | 2 | 127.4 | 4.4 | 112.9 | 90.2 |
| 2 3 −1 | 2.1428 | 42.14 | 2 | 119.3 | 3.8 | 79.7 | 44.5 |
| 1 1 6 | 2.1310 | 42.38 | 2 | 74.9 | 1.5 | 36.9 | 9.4 |
| 0 3 5 | 2.1247 | 42.51 | 2 | 186.2 | 9.2 | 39.0 | 10.5 |
| 2 3 3 | 2.1171 | 42.67 | 2 | 87.7 | 2.0 | 70.7 | 34.3 |
| 2 −2 2 | 2.1149 | 42.72 | 2 | 157.5 | 6.5 | 99.5 | 67.7 |
| 1 0 6 | 2.1141 | 42.74 | 2 | 21.9 | 0.1 | 30.3 | 6.3 |
| −2 1 3 | 2.1015 | 43.01 | 2 | 49.2 | 0.6 | 79.7 | 42.9 |
| 0 2 6 | 2.0684 | 43.73 | 2 | 204.8 | 10.4 | 108.4 | 77.2 |
| −1 2 5 | 2.0642 | 43.82 | 2 | 190.8 | 9.0 | 85.0 | 47.3 |
| −2 2 2 | 2.0604 | 43.91 | 2 | 35.3 | 0.3 | 90.9 | 53.8 |
| 1 3 −4 | 2.0548 | 44.03 | 2 | 147.9 | 5.4 | 47.8 | 14.8 |
| −1 3 4 | 2.0479 | 44.19 | 2 | 164.8 | 6.6 | 63.1 | 25.7 |
| 1 2 −5 | 2.0440 | 44.28 | 2 | 76.4 | 1.4 | 71.5 | 32.8 |
| 2 1 5 | 2.0220 | 44.79 | 2 | 213.3 | 10.7 | 62.8 | 24.9 |
| 1 −3 4 | 2.0025 | 45.25 | 2 | 105.3 | 2.6 | 54.8 | 18.6 |
| 2 0 −4 | 1.9852 | 45.66 | 2 | 157.8 | 5.6 | 43.5 | 11.5 |
| 2 4 1 | 1.9559 | 46.39 | 2 | 45.5 | 0.5 | 35.5 | 7.5 |
| 1 −4 2 | 1.9465 | 46.62 | 2 | 53.1 | 0.6 | 33.8 | 6.7 |
| 0 3 −5 | 1.9445 | 46.68 | 2 | 164.7 | 5.8 | 61.8 | 22.4 |
| 2 4 0 | 1.9344 | 46.93 | 2 | 239.9 | 12.2 | 67.1 | 26.1 |
| 1 1 −6 | 1.9154 | 47.43 | 2 | 172.1 | 6.1 | 38.2 | 8.3 |
| 0 5 1 | 1.9077 | 47.63 | 2 | 198.3 | 8.1 | 84.2 | 40.1 |
| 2 −1 5 | 1.8802 | 48.37 | 2 | 135.0 | 3.6 | 40.9 | 9.2 |
| 2 3 −3 | 1.8763 | 48.48 | 2 | 245.5 | 11.9 | 52.9 | 15.4 |
| 2 2 −4 | 1.8718 | 48.60 | 2 | 114.3 | 2.6 | 52.4 | 15.0 |
| 2 −2 4 | 1.8683 | 48.70 | 2 | 229.8 | 10.3 | 58.2 | 18.5 |
| 0 5 −1 | 1.8598 | 48.94 | 2 | 47.9 | 0.4 | 47.6 | 12.2 |
| 0 4 −4 | 1.8519 | 49.16 | 2 | 103.5 | 2.0 | 72.9 | 28.5 |
| 1 −4 3 | 1.8398 | 49.50 | 2 | 237.4 | 10.6 | 63.8 | 21.6 |
| 1 0 7 | 1.8397 | 49.51 | 2 | 117.7 | 2.6 | 45.8 | 11.1 |
| 0 5 3 | 1.8066 | 50.48 | 2 | 51.1 | 0.5 | 38.4 | 7.6 |
| −2 2 4 | 1.7947 | 50.83 | 2 | 193.9 | 6.6 | 63.1 | 20.2 |
| 2 4 4 | 1.7881 | 51.03 | 2 | 140.0 | 3.4 | 47.8 | 11.5 |
| 2 2 6 | 1.7874 | 51.06 | 2 | 47.4 | 0.4 | 34.6 | 6.0 |
| 1 5 −2 | 1.7568 | 52.01 | 2 | 182.5 | 5.6 | 47.4 | 11.0 |
| 3 0 −1 | 1.7514 | 52.18 | 2 | 116.2 | 2.2 | 40.7 | 8.1 |
| −2 1 5 | 1.7483 | 52.28 | 2 | 157.9 | 4.1 | 34.6 | 5.8 |
| 3 2 3 | 1.7241 | 53.07 | 2 | 131.0 | 2.7 | 52.8 | 13.2 |
| 3 0 3 | 1.7232 | 53.11 | 2 | 246.9 | 9.8 | 67.7 | 21.7 |
| 3 2 −1 | 1.7224 | 53.13 | 2 | 246.8 | 9.7 | 64.2 | 19.5 |
| 2 5 1 | 1.6966 | 54.00 | 2 | 69.6 | 0.7 | 35.1 | 5.7 |
| 0 4 6 | 1.6924 | 54.15 | 2 | 81.8 | 1.0 | 39.5 | 7.2 |
| 0 5 −3 | 1.6918 | 54.17 | 2 | 200.4 | 6.1 | 62.7 | 18.0 |
| −1 3 6 | 1.6890 | 54.27 | 2 | 132.4 | 2.7 | 54.3 | 13.4 |
| 0 3 7 | 1.6885 | 54.28 | 2 | 63.6 | 0.6 | 39.8 | 7.2 |
| 3 3 2 | 1.6814 | 54.53 | 2 | 199.6 | 6.0 | 46.8 | 9.9 |
| 1 3 −6 | 1.6526 | 55.56 | 2 | 71.9 | 0.7 | 38.3 | 6.5 |
| −1 2 7 | 1.6382 | 56.10 | 2 | 124.4 | 2.2 | 38.7 | 6.5 |
| 1 4 −5 | 1.6346 | 56.23 | 2 | 202.1 | 5.7 | 38.4 | 6.4 |
| −3 1 2 | 1.6261 | 56.55 | 2 | 69.7 | 0.7 | 41.8 | 7.5 |
| 0 5 5 | 1.6138 | 57.02 | 2 | 175.7 | 4.2 | 40.8 | 7.0 |
| 1 2 −7 | 1.6038 | 57.41 | 2 | 186.9 | 4.7 | 64.9 | 17.6 |
| 2 −2 6 | 1.5904 | 57.94 | 2 | 160.4 | 3.4 | 69.5 | 19.9 |
| 3 3 4 | 1.5882 | 58.03 | 2 | 74.2 | 0.7 | 40.2 | 6.6 |
| 1 4 7 | 1.5653 | 58.96 | 2 | 176.9 | 3.9 | 71.3 | 20.3 |
| 2 −3 5 | 1.5626 | 59.07 | 2 | 27.9 | 0.1 | 43.3 | 7.5 |
| 0 3 −7 | 1.5600 | 59.18 | 2 | 4.3 | 0.0 | 40.8 | 6.6 |
| 2 3 7 | 1.5576 | 59.28 | 2 | 86.9 | 0.9 | 49.2 | 9.6 |
| 1 5 −4 | 1.5559 | 59.35 | 2 | 79.6 | 0.8 | 42.8 | 7.3 |
| 0 4 −6 | 1.5469 | 59.73 | 2 | 124.6 | 1.9 | 40.8 | 6.5 |
| −2 2 6 | 1.5227 | 60.78 | 2 | 51.3 | 0.3 | 43.8 | 7.4 |
| −2 4 4 | 1.4816 | 62.65 | 2 | 152.6 | 2.6 | 42.0 | 6.4 |
| −1 6 1 | 1.4611 | 63.63 | 2 | 82.0 | 0.7 | 64.9 | 15.1 |
| 2 1 −7 | 1.4588 | 63.75 | 2 | 93.5 | 0.9 | 48.2 | 8.3 |
| −2 5 1 | 1.4448 | 64.44 | 2 | 127.5 | 1.7 | 58.9 | 12.2 |
| 1 −6 1 | 1.4438 | 64.49 | 2 | 140.7 | 2.0 | 53.0 | 9.8 |
| 1 6 −3 | 1.4394 | 64.71 | 2 | 68.4 | 0.5 | 47.4 | 7.9 |
| 3 5 0 | 1.4174 | 65.84 | 2 | 148.1 | 2.2 | 54.8 | 10.2 |
| 0 4 8 | 1.4164 | 65.89 | 2 | 151.2 | 2.3 | 66.6 | 15.1 |
| −1 6 3 | 1.4100 | 66.23 | 2 | 180.5 | 3.2 | 64.3 | 14.0 |
| 2 −5 3 | 1.3734 | 68.23 | 2 | 65.4 | 0.4 | 43.5 | 6.1 |
| 3 0 7 | 1.3719 | 68.32 | 2 | 131.7 | 1.6 | 49.1 | 7.8 |
| 4 1 1 | 1.3693 | 68.47 | 2 | 199.2 | 3.6 | 69.2 | 15.4 |
| 4 2 2 | 1.3561 | 69.22 | 2 | 100.7 | 0.9 | 43.4 | 6.0 |
| 2 −3 7 | 1.3555 | 69.26 | 2 | 112.9 | 1.1 | 48.4 | 7.4 |
| 2 −2 8 | 1.3482 | 69.69 | 2 | 50.3 | 0.2 | 52.7 | 8.8 |
| 2 0 −8 | 1.3449 | 69.88 | 2 | 157.7 | 2.2 | 42.5 | 5.7 |
| 4 0 0 | 1.3439 | 69.95 | 2 | 96.1 | 0.8 | 53.3 | 8.9 |
| 2 3 −7 | 1.3431 | 69.99 | 2 | 118.1 | 1.2 | 52.7 | 8.7 |

### Limits

As a test, six supercells were drawn from the harmonic phonons' own distribution of displacements, with zero-point motion. This is the rms force that the harmonic constants miss in them, as a share of the whole, at the first of 100, 300 and 600 K where it passes 40%. The test's supercell is smaller than the phonons', and has harmonic constants of its own. A large share need not shift an element's mean frequency much.

| T (K) | All atoms of F1 | F | V | Sb | Ce |
| --- | --- | --- | --- | --- | --- |
| 600 | 52% | 57% | 45% | 39% | 56% |

Texture, absorption, anomalous scattering and diffuse scattering are left out. No thermal expansion could be calculated for F1, so its cell is the static one, and a warm sample's lines would shift. Each ordering is periodic, so lines that come only from its order would be weaker, broader or absent in a disordered sample. The neutron pattern is the nuclei's alone, with no magnetic lines. In F1 52% of the rms force at 600 K isn't harmonic, so its values at that temperature and above are rough. No separate long-range electric term is added to the phonons, so the splitting of longitudinal from transverse optical modes is missing at Γ and rough near it.

DFT did not finish relaxing F1, so its peaks' angles, and their shifts in the learned potential's cell, are for a cell that isn't at DFT's minimum.

## Local structure and the atoms' vibrations of polymorph F1

The phonons here are calculated in the learned interatomic potential that was used for the structure search.

Total scattering and X-ray absorption fine structure see distances between atoms, blurred by vibration. Neighbours tend to move together, so the blur is less than their separate motions would give. For two atoms joined by the unit vector d, the mean square relative displacement is σ² = d·U₁·d + d·U₂·d − 2⟨(d·u₁)(d·u₂)⟩, where U is an atom's own mean square displacement and the last term is summed over all the phonons with their phases.

Polymorph F1's values are those of ordering F1-1 (P1, 50 atoms) alone. It stands for 100% of the weight at 300 K, which is its own and that of any other orderings that weren't calculated and are assigned to it. It is periodic, so disorder among the sites isn't included.

### Polymorph F1

The phonons are the learned potential's, from a supercell of 3050 atoms and a mesh of 12×6×4 wave vectors. Distances are those of its static structure, with no thermal expansion.

#### Near contacts

Each row is a set of contacts that symmetry makes equal, in the first shell of its two elements. Two elements are listed if their shortest distance is within 1.25 times the larger of their nearest-neighbour distances. A shell ends at the widest gap in their distances that begins within 1.35 times the shortest. σ² is in Å². The last column is the share of the two atoms' separate motion at 300 K that their moving together removes.

| Pair | Length (Å) | In the primitive cell | σ² at 20 K | σ² at 100 K | σ² at 200 K | σ² at 300 K | σ² at 450 K | σ² at 600 K | Correlation |
| --- | --- | --- | --- | --- | --- | --- | --- | --- | --- |
| V–F | 1.674 | 1 | 0.0015 | 0.0015 | 0.0015 | 0.0016 | 0.0017 | 0.0020 | 93% |
| V–F | 1.678 | 1 | 0.0015 | 0.0015 | 0.0015 | 0.0016 | 0.0018 | 0.0020 | 94% |
| V–F | 1.700 | 1 | 0.0017 | 0.0017 | 0.0017 | 0.0018 | 0.0021 | 0.0024 | 93% |
| V–F | 1.700 | 1 | 0.0017 | 0.0017 | 0.0017 | 0.0018 | 0.0021 | 0.0024 | 93% |
| V–F | 1.704 | 1 | 0.0016 | 0.0017 | 0.0017 | 0.0018 | 0.0021 | 0.0024 | 93% |
| V–F | 1.704 | 1 | 0.0016 | 0.0017 | 0.0017 | 0.0018 | 0.0021 | 0.0024 | 93% |
| V–F | 1.710 | 1 | 0.0016 | 0.0016 | 0.0016 | 0.0017 | 0.0019 | 0.0022 | 96% |
| V–F | 1.711 | 1 | 0.0016 | 0.0016 | 0.0016 | 0.0017 | 0.0019 | 0.0022 | 95% |
| V–F | 1.725 | 1 | 0.0016 | 0.0016 | 0.0017 | 0.0018 | 0.0020 | 0.0023 | 95% |
| V–F | 1.727 | 1 | 0.0016 | 0.0016 | 0.0017 | 0.0018 | 0.0020 | 0.0024 | 94% |
| V–F | 1.854 | 1 | 0.0022 | 0.0023 | 0.0024 | 0.0027 | 0.0033 | 0.0041 | 90% |
| V–F | 1.857 | 1 | 0.0022 | 0.0022 | 0.0024 | 0.0027 | 0.0033 | 0.0041 | 85% |
| V–F | 1.859 | 1 | 0.0022 | 0.0022 | 0.0024 | 0.0027 | 0.0033 | 0.0041 | 87% |
| V–F | 1.860 | 1 | 0.0022 | 0.0023 | 0.0024 | 0.0027 | 0.0034 | 0.0042 | 85% |
| V–F | 1.864 | 1 | 0.0023 | 0.0023 | 0.0024 | 0.0027 | 0.0034 | 0.0042 | 90% |
| V–F | 1.865 | 1 | 0.0023 | 0.0023 | 0.0025 | 0.0028 | 0.0035 | 0.0044 | 86% |
| V–F | 1.865 | 1 | 0.0023 | 0.0023 | 0.0025 | 0.0028 | 0.0036 | 0.0044 | 84% |
| V–F | 1.868 | 1 | 0.0023 | 0.0023 | 0.0025 | 0.0028 | 0.0035 | 0.0043 | 86% |
| V–F | 1.870 | 1 | 0.0023 | 0.0023 | 0.0025 | 0.0029 | 0.0037 | 0.0045 | 86% |
| V–F | 1.870 | 1 | 0.0023 | 0.0023 | 0.0025 | 0.0029 | 0.0036 | 0.0045 | 86% |
| V–F | 1.875 | 1 | 0.0024 | 0.0024 | 0.0026 | 0.0030 | 0.0038 | 0.0047 | 84% |
| V–F | 1.877 | 1 | 0.0023 | 0.0024 | 0.0026 | 0.0030 | 0.0039 | 0.0048 | 85% |
| V–F | 1.882 | 1 | 0.0023 | 0.0024 | 0.0026 | 0.0030 | 0.0038 | 0.0048 | 84% |
| V–F | 1.892 | 1 | 0.0024 | 0.0025 | 0.0027 | 0.0032 | 0.0041 | 0.0051 | 81% |
| V–F | 1.894 | 1 | 0.0026 | 0.0027 | 0.0030 | 0.0036 | 0.0047 | 0.0060 | 86% |
| V–F | 1.896 | 1 | 0.0026 | 0.0027 | 0.0030 | 0.0036 | 0.0047 | 0.0059 | 85% |
| V–F | 1.914 | 1 | 0.0026 | 0.0027 | 0.0030 | 0.0036 | 0.0047 | 0.0059 | 85% |
| V–F | 1.921 | 1 | 0.0027 | 0.0028 | 0.0032 | 0.0038 | 0.0050 | 0.0063 | 86% |
| V–F | 1.960 | 1 | 0.0027 | 0.0028 | 0.0033 | 0.0041 | 0.0054 | 0.0068 | 77% |
| V–F | 1.981 | 1 | 0.0028 | 0.0030 | 0.0036 | 0.0045 | 0.0060 | 0.0077 | 78% |
| V–F | 1.982 | 1 | 0.0027 | 0.0029 | 0.0033 | 0.0040 | 0.0053 | 0.0067 | 85% |
| V–F | 1.990 | 1 | 0.0030 | 0.0032 | 0.0038 | 0.0048 | 0.0064 | 0.0082 | 74% |
| V–F | 2.005 | 1 | 0.0030 | 0.0032 | 0.0040 | 0.0050 | 0.0068 | 0.0087 | 76% |
| V–F | 2.005 | 1 | 0.0031 | 0.0033 | 0.0040 | 0.0050 | 0.0068 | 0.0087 | 83% |
| V–F | 2.010 | 1 | 0.0031 | 0.0033 | 0.0041 | 0.0052 | 0.0070 | 0.0090 | 80% |
| V–F | 2.014 | 1 | 0.0029 | 0.0031 | 0.0038 | 0.0047 | 0.0063 | 0.0080 | 83% |
| Sb–F | 1.843 | 1 | 0.0015 | 0.0015 | 0.0015 | 0.0016 | 0.0018 | 0.0022 | 97% |
| Sb–F | 1.846 | 1 | 0.0015 | 0.0015 | 0.0015 | 0.0016 | 0.0019 | 0.0023 | 97% |
| Sb–F | 1.847 | 1 | 0.0015 | 0.0015 | 0.0015 | 0.0016 | 0.0019 | 0.0022 | 97% |
| Sb–F | 1.851 | 1 | 0.0015 | 0.0015 | 0.0015 | 0.0016 | 0.0019 | 0.0023 | 97% |
| Sb–F | 1.852 | 1 | 0.0015 | 0.0015 | 0.0015 | 0.0016 | 0.0019 | 0.0022 | 93% |
| Sb–F | 1.853 | 1 | 0.0015 | 0.0015 | 0.0015 | 0.0016 | 0.0019 | 0.0022 | 93% |
| Sb–F | 1.859 | 1 | 0.0015 | 0.0015 | 0.0016 | 0.0017 | 0.0021 | 0.0025 | 95% |
| Sb–F | 1.882 | 1 | 0.0017 | 0.0018 | 0.0020 | 0.0022 | 0.0028 | 0.0034 | 94% |
| Sb–F | 1.935 | 1 | 0.0019 | 0.0019 | 0.0020 | 0.0023 | 0.0028 | 0.0034 | 94% |
| Sb–F | 1.935 | 1 | 0.0019 | 0.0019 | 0.0020 | 0.0022 | 0.0028 | 0.0034 | 94% |
| Sb–F | 1.961 | 1 | 0.0020 | 0.0020 | 0.0022 | 0.0025 | 0.0032 | 0.0040 | 89% |
| Sb–F | 1.969 | 1 | 0.0020 | 0.0021 | 0.0022 | 0.0026 | 0.0033 | 0.0041 | 88% |
| Ce–F | 2.309 | 1 | 0.0029 | 0.0031 | 0.0040 | 0.0052 | 0.0072 | 0.0093 | 78% |
| Ce–F | 2.311 | 1 | 0.0026 | 0.0029 | 0.0037 | 0.0047 | 0.0065 | 0.0084 | 82% |
| Ce–F | 2.315 | 1 | 0.0030 | 0.0033 | 0.0044 | 0.0057 | 0.0080 | 0.0103 | 82% |
| Ce–F | 2.319 | 1 | 0.0027 | 0.0030 | 0.0039 | 0.0051 | 0.0071 | 0.0091 | 79% |
| Ce–F | 2.333 | 1 | 0.0026 | 0.0030 | 0.0038 | 0.0050 | 0.0069 | 0.0089 | 74% |
| Ce–F | 2.333 | 1 | 0.0027 | 0.0030 | 0.0039 | 0.0050 | 0.0069 | 0.0089 | 72% |
| Ce–F | 2.336 | 1 | 0.0027 | 0.0030 | 0.0039 | 0.0051 | 0.0070 | 0.0090 | 75% |
| Ce–F | 2.345 | 1 | 0.0027 | 0.0031 | 0.0040 | 0.0052 | 0.0072 | 0.0093 | 74% |
| Ce–F | 2.354 | 1 | 0.0029 | 0.0032 | 0.0042 | 0.0055 | 0.0076 | 0.0099 | 76% |
| Ce–F | 2.361 | 1 | 0.0030 | 0.0033 | 0.0044 | 0.0058 | 0.0081 | 0.0105 | 79% |
| Ce–F | 2.372 | 1 | 0.0030 | 0.0034 | 0.0045 | 0.0059 | 0.0082 | 0.0106 | 75% |
| Ce–F | 2.413 | 1 | 0.0032 | 0.0039 | 0.0054 | 0.0073 | 0.0104 | 0.0135 | 74% |
| Ce–F | 2.446 | 1 | 0.0032 | 0.0039 | 0.0057 | 0.0077 | 0.0109 | 0.0142 | 78% |
| Ce–F | 2.455 | 1 | 0.0033 | 0.0040 | 0.0057 | 0.0078 | 0.0110 | 0.0144 | 73% |

Where a shell is narrow, a measurement sees its thermal σ² and the static variance of its lengths added together. By kind, and split at any gap of over 0.2 Å, these are:

| Pair | Contacts in the primitive cell | Mean length (Å) | Static variance (Å²) | Thermal σ² at 20 K (Å²) | At 300 K | Range of lengths (Å) | Range of σ² at 300 K |
| --- | --- | --- | --- | --- | --- | --- | --- |
| V–F | 36 | 1.855 | 0.0112 | 0.0023 | 0.0030 | 1.674 to 2.014 | 0.0016 to 0.0052 |
| Sb–F | 12 | 1.886 | 0.0022 | 0.0017 | 0.0019 | 1.843 to 1.969 | 0.0016 to 0.0026 |
| Ce–F | 14 | 2.357 | 0.0022 | 0.0029 | 0.0058 | 2.309 to 2.455 | 0.0047 to 0.0078 |

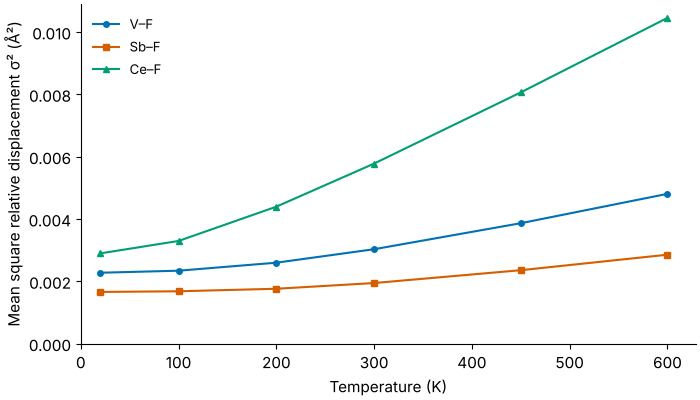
The mean σ² of each kind of near contact in F1. A stiff bond has a small value that rises slowly.

#### Pair distribution

Every pair within 13.5 Å adds a Gaussian of variance σ² at its distance. With ρᵢⱼ(r) the pairs of two elements per Å and per atom, each counted from both of its atoms, ρ the atoms per Å³ and w an element's weight, G(r) = Σ wᵢ·wⱼ·ρᵢⱼ(r)/(⟨w⟩²·r) − 4πr·ρ. Here ρ = 1/14.045. For X-rays w is taken as the atomic number, and for neutrons it is the natural element's scattering length in pymatgen's table. That length is negative for V, whose pairs with the other elements give negative peaks. At 300 K, in 1/Å²:

| r (Å) | X-rays | neutrons |
| --- | --- | --- |
| 1.20 | −1.07 | −1.07 |
| 1.30 | −1.16 | −1.16 |
| 1.40 | −1.25 | −1.25 |
| 1.50 | −1.34 | −1.34 |
| 1.60 | −1.28 | −1.44 |
| 1.70 | 0.61 | −1.71 |
| 1.80 | 1.50 | −0.73 |
| 1.90 | 3.91 | −0.29 |
| 2.00 | 0.27 | −1.38 |
| 2.10 | −1.55 | −1.88 |
| 2.20 | −1.39 | −1.68 |
| 2.30 | 0.56 | −0.60 |
| 2.40 | 0.57 | 0.53 |
| 2.50 | −0.17 | 2.80 |
| 2.60 | −0.04 | 5.04 |
| 2.70 | −0.38 | 4.35 |
| 2.80 | −1.14 | 2.02 |
| 2.90 | −1.63 | 0.55 |
| 3.00 | −1.84 | 0.01 |
| 3.10 | −2.01 | −0.40 |
| 3.20 | −2.13 | −0.83 |
| 3.30 | −2.11 | −1.13 |
| 3.40 | −1.86 | −1.18 |
| 3.50 | −1.50 | −1.25 |
| 3.60 | −0.81 | −1.05 |
| 3.70 | 0.42 | −0.76 |
| 3.80 | 0.44 | −0.48 |
| 3.90 | −0.05 | −0.79 |
| 4.00 | 1.47 | −0.94 |
| 4.10 | 4.04 | −0.74 |
| 4.20 | 3.07 | −0.51 |
| 4.30 | 0.84 | −0.38 |
| 4.40 | −0.03 | −0.26 |
| 4.50 | −0.03 | −0.04 |
| 4.60 | 0.37 | 0.21 |
| 4.70 | 0.73 | 0.51 |
| 4.80 | 0.76 | 0.91 |
| 4.90 | 0.49 | 1.29 |
| 5.00 | 0.21 | 1.44 |
| 5.10 | 0.05 | 1.29 |
| 5.20 | −0.20 | 0.95 |
| 5.30 | −0.41 | 0.62 |
| 5.40 | 0.06 | 0.41 |
| 5.50 | 0.86 | 0.24 |
| 5.60 | 0.58 | −0.06 |
| 5.70 | −0.23 | −0.45 |
| 5.80 | −0.34 | −0.70 |
| 5.90 | 0.09 | −0.75 |
| 6.00 | 0.40 | −0.69 |
| 6.10 | 0.23 | −0.58 |
| 6.20 | −0.36 | −0.52 |
| 6.30 | −0.83 | −0.47 |
| 6.40 | −1.00 | −0.35 |
| 6.50 | −0.93 | −0.22 |
| 6.60 | −0.67 | −0.13 |
| 6.70 | −0.48 | −0.06 |
| 6.80 | −0.51 | 0.04 |
| 6.90 | −0.65 | 0.15 |
| 7.00 | −0.78 | 0.18 |
| 7.10 | −0.79 | 0.17 |
| 7.20 | −0.59 | 0.24 |
| 7.30 | −0.22 | 0.36 |
| 7.40 | 0.25 | 0.44 |
| 7.50 | 0.67 | 0.43 |
| 7.60 | 0.48 | 0.34 |
| 7.70 | −0.09 | 0.17 |
| 7.80 | −0.32 | −0.05 |
| 7.90 | −0.47 | −0.30 |
| 8.00 | −0.54 | −0.46 |

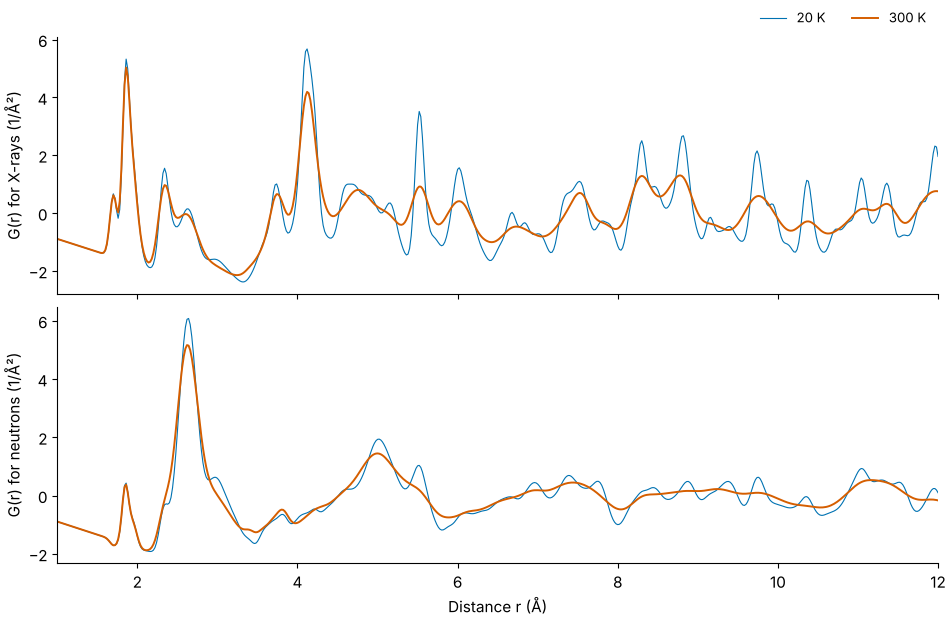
The reduced pair distribution function of F1 at 20 and 300 K, weighted for X-rays and for neutrons. The peaks' widths come from harmonic vibration alone, with no instrument's blur.

#### Kinetic energies and isotopes

An atom's kinetic energy K is half of its share of every mode's energy, and its mean force constant is its mass times its mean square angular frequency. K exceeds the classical 3kT/2 by an amount that, when hot, goes as the force constant over the mass, so among one element's sites the stiffest draws the heavy isotopes most. Modes too soft to count elsewhere are given their classical energy here. For a nominal isotope one unit heavier than the element's mean mass m, whether or not it has one, ln β = (K/kT − 3/2)/(m + 1), to first order in the mass. For the first site below at 300 K that is (46.818/25.852 − 1.5)/(19.00 + 1) = 15.55×10⁻³. Between two phases at equilibrium the difference of their 1000 ln β is the vibrational part of the fractionation, per thousand. In the heaviest elements the nucleus's size matters more.

| Element | Atoms | Nearest neighbour (Å) | K at 20 K (meV) | K at 300 K | K at 600 K | Force constant (N/m) | 1000 ln β at 300 K | At 600 K |
| --- | --- | --- | --- | --- | --- | --- | --- | --- |
| F | 1 | 1.860 | 26.930 | 46.818 | 81.856 | 133 | 15.55 | 4.16 |
| F | 1 | 1.892 | 30.462 | 48.317 | 82.658 | 158 | 18.45 | 4.93 |
| F | 1 | 1.852 | 30.754 | 49.730 | 83.583 | 188 | 21.18 | 5.83 |
| F | 1 | 1.882 | 29.066 | 48.464 | 82.810 | 163 | 18.74 | 5.08 |
| F | 1 | 1.864 | 28.042 | 47.005 | 81.929 | 135 | 15.91 | 4.23 |
| F | 1 | 1.896 | 29.918 | 47.595 | 82.223 | 144 | 17.05 | 4.51 |
| F | 1 | 1.704 | 30.390 | 49.672 | 83.624 | 191 | 21.07 | 5.87 |
| F | 1 | 1.935 | 28.926 | 47.575 | 82.242 | 145 | 17.02 | 4.53 |
| F | 1 | 1.843 | 32.187 | 50.413 | 83.976 | 201 | 22.50 | 6.21 |
| F | 1 | 1.870 | 30.464 | 48.255 | 82.620 | 156 | 18.33 | 4.90 |
| F | 1 | 1.859 | 26.748 | 46.707 | 81.791 | 131 | 15.34 | 4.10 |
| F | 1 | 1.846 | 31.011 | 49.897 | 83.683 | 192 | 21.51 | 5.93 |
| F | 1 | 1.875 | 27.650 | 46.664 | 81.736 | 129 | 15.25 | 4.04 |
| F | 1 | 1.711 | 29.833 | 49.724 | 83.689 | 193 | 21.17 | 5.93 |
| F | 1 | 1.700 | 29.734 | 49.536 | 83.566 | 189 | 20.81 | 5.81 |
| F | 1 | 1.961 | 31.058 | 48.408 | 82.677 | 158 | 18.63 | 4.95 |
| F | 1 | 1.921 | 25.835 | 45.723 | 81.214 | 112 | 13.43 | 3.54 |
| F | 1 | 1.674 | 32.103 | 51.098 | 84.559 | 222 | 23.83 | 6.77 |
| F | 1 | 1.727 | 29.872 | 49.495 | 83.511 | 187 | 20.73 | 5.76 |
| F | 1 | 1.865 | 28.580 | 47.336 | 82.120 | 141 | 16.55 | 4.41 |
| F | 1 | 1.857 | 27.585 | 47.020 | 81.959 | 136 | 15.94 | 4.26 |
| F | 1 | 1.882 | 30.829 | 48.273 | 82.615 | 156 | 18.37 | 4.89 |
| F | 1 | 1.853 | 30.606 | 49.620 | 83.518 | 186 | 20.97 | 5.77 |
| F | 1 | 1.859 | 29.922 | 49.369 | 83.370 | 182 | 20.49 | 5.62 |
| F | 1 | 1.854 | 27.953 | 46.962 | 81.910 | 134 | 15.83 | 4.21 |
| F | 1 | 1.894 | 30.281 | 47.708 | 82.278 | 145 | 17.27 | 4.57 |
| F | 1 | 1.704 | 30.349 | 49.656 | 83.614 | 191 | 21.04 | 5.86 |
| F | 1 | 1.935 | 29.063 | 47.637 | 82.276 | 146 | 17.14 | 4.56 |
| F | 1 | 1.847 | 32.133 | 50.309 | 83.903 | 199 | 22.30 | 6.14 |
| F | 1 | 1.877 | 30.829 | 48.381 | 82.684 | 158 | 18.57 | 4.96 |
| F | 1 | 1.868 | 26.406 | 46.565 | 81.712 | 128 | 15.06 | 4.02 |
| F | 1 | 1.851 | 30.844 | 49.693 | 83.555 | 188 | 21.11 | 5.80 |
| F | 1 | 1.865 | 27.935 | 46.891 | 81.869 | 133 | 15.69 | 4.17 |
| F | 1 | 1.710 | 29.773 | 49.740 | 83.703 | 194 | 21.20 | 5.95 |
| F | 1 | 1.700 | 29.668 | 49.494 | 83.540 | 188 | 20.73 | 5.79 |
| F | 1 | 1.969 | 32.095 | 48.850 | 82.910 | 165 | 19.48 | 5.18 |
| F | 1 | 1.914 | 25.681 | 45.808 | 81.272 | 114 | 13.60 | 3.59 |
| F | 1 | 1.678 | 31.513 | 50.795 | 84.378 | 217 | 23.24 | 6.60 |
| F | 1 | 1.725 | 29.522 | 49.461 | 83.505 | 187 | 20.66 | 5.75 |
| F | 1 | 1.870 | 28.357 | 47.205 | 82.044 | 138 | 16.30 | 4.34 |
| V | 1 | 1.674 | 35.516 | 51.644 | 84.620 | 592 | 9.58 | 2.63 |
| V | 1 | 1.711 | 34.445 | 51.414 | 84.542 | 588 | 9.41 | 2.60 |
| V | 1 | 1.700 | 34.029 | 51.201 | 84.400 | 574 | 9.25 | 2.55 |
| V | 1 | 1.678 | 35.393 | 51.578 | 84.576 | 588 | 9.53 | 2.61 |
| V | 1 | 1.710 | 34.216 | 51.331 | 84.503 | 585 | 9.35 | 2.59 |
| V | 1 | 1.700 | 34.238 | 51.275 | 84.435 | 577 | 9.31 | 2.56 |
| Sb | 1 | 1.843 | 23.288 | 46.563 | 81.829 | 855 | 2.45 | 0.67 |
| Sb | 1 | 1.847 | 23.282 | 46.594 | 81.851 | 860 | 2.46 | 0.68 |
| Ce | 1 | 2.311 | 13.118 | 40.728 | 78.552 | 223 | 0.53 | 0.14 |
| Ce | 1 | 2.309 | 13.341 | 40.792 | 78.585 | 230 | 0.55 | 0.14 |

### Limits

As a test, six supercells were drawn from the harmonic phonons' own distribution of displacements, with zero-point motion. This is the rms force that the harmonic constants miss in them, as a share of the whole, at the first of 100, 300 and 600 K where it passes 40%. The test's supercell is smaller than the phonons', and has harmonic constants of its own. A large share need not shift an element's mean frequency much.

| T (K) | All atoms of F1 | F | V | Sb | Ce |
| --- | --- | --- | --- | --- | --- |
| 600 | 52% | 57% | 45% | 39% | 56% |

The motion is harmonic, so the peaks are symmetric. These values have no error bar of their own. The potential has no spins, so magnetic order, its heat capacity and its coupling to the lattice are left out. In F1 52% of the rms force at 600 K isn't harmonic, so its values at that temperature and above are rough. No separate long-range electric term is added to the phonons, so the splitting of longitudinal from transverse optical modes is missing at Γ and rough near it.

## Optical properties of CeV3SbF20 in polymorph F1

Values are for ordering F1-1 (P1) alone. It stands for 100% of this polymorph's weight at 300 K, which includes any orderings that have no DFT of their own.

#### Set-up

The cell has 50 atoms, and these vectors in Å, which fix the axes x, y and z and all fractional coordinates: a₁ = (5.4791, 0.0000, 0.0000); a₂ = (1.5900, 9.5525, 0.0000); a₃ = (1.5965, 1.1914, 13.1963). The ground state is that of r²SCAN+rVV10 in VASP, at 600 eV on a 3×2×2 mesh, with 412 valence electrons. A Hubbard U − J of 3.7 eV on the d shell of V and 3.5 eV on the f shell of Ce is added, as calculated in VASP for this composition (for V chosen within the range tried to match HSE06's gap; for Ce chosen within the range tried to match HSE06's moment), and the structure is kept as it was relaxed, without a U and with the relaxation's own spins. The spins are in the lowest collinear order that was found for a cell of 50 atoms, with opposed sublattices.

```
       N       E                     dE             d eps       ncg     rms          rms(c)
DAV:   1    -0.463651650820E+03   -0.46365E+03   -0.68279E-03 14610   0.489E-01    0.824E-02
DAV:   2    -0.463651759754E+03   -0.10893E-03   -0.10687E-03 12780   0.159E-01    0.703E-02
DAV:   3    -0.463651765420E+03   -0.56657E-05   -0.84921E-05  7350   0.967E-02    0.599E-02
DAV:   4    -0.463651769890E+03   -0.44701E-05   -0.34603E-05  6680   0.104E-01    0.239E-02
DAV:   5    -0.463651772503E+03   -0.26126E-05   -0.27754E-05  6590   0.730E-02
   1 F= -.46365177E+03 E0= -.46365177E+03  d E =-.377628E-59  mag=    -0.0000
```

Its density was then held while many empty bands were found on other meshes. ε₂ is the sum of the squared dipoles of all the vertical transitions at each energy, broadened by Gaussians of 0.1 eV, since tetrahedra need too much memory in so large a cell. This treats electrons and holes as independent, so it has no excitons, no local fields and no transitions that need a phonon. These are the optical run's main settings.

```
ENCUT = 600
NBANDS = 406
ISMEAR = 0
SIGMA = 0.1
ISPIN = 2
LDAU = True
LDAUL = -1 2 -1 3
LDAUU = 0.0 3.7 0.0 3.5
METAGGA = R2SCAN
LUSE_VDW = True
BPARAM = 11.95
CPARAM = 0.0093
ICHARG = 11
LOPTICS = True
OMEGAMAX = 120
NEDOS = 12001
CSHIFT = 1e-06
```

#### Convergence

On the 3×1×1 mesh VASP's real part begins with the static tensor:

```
  frequency dependent      REAL DIELECTRIC FUNCTION (independent particle, no local field effects) density-density
     E(ev)        X           Y           Z
    0.000000    2.388850    2.518845    2.536728
```

On the 4×2×2 mesh VASP's real part begins with the static tensor:

```
  frequency dependent      REAL DIELECTRIC FUNCTION (independent particle, no local field effects) density-density
     E(ev)        X           Y           Z
    0.000000    2.388711    2.515822    2.536270
```

| Mesh | Distinct points | Bands | Complete to (eV) | Least direct gap (eV) | ε₁(0) along x | Along y | Along z | Mean |
| --- | --- | --- | --- | --- | --- | --- | --- | --- |
| 3×1×1 | 2 | 420 | 26.1 | 1.711 | 2.389 | 2.519 | 2.537 | 2.481 |
| 4×2×2 | 12 | 420 | 25.66 | 1.706 | 2.389 | 2.516 | 2.536 | 2.480 |

A run is complete up to its top band's lowest level, measured from the valence top. VASP rounds the number of bands up to suit its processors, so two meshes can have unlike numbers. The finer mesh is the one used from here on. As a check, the static limit was also summed directly from the dipoles at the mesh's points, as ε = 1 + (8π e²/V) Σ w r²/ΔE, where r² is the squared dipole as a mean over x, y and z, with e² = 14.400 eV Å, V = 690.68 Å³ and w each point's weight with its spins. That gives 2.480, against 2.480 from VASP. Up to 23 eV, where both runs are complete, this sum is 2.312 on the coarser mesh and 2.310 on the finer. The table shows how this sum and the oscillator strengths build up with the transitions' energy.

| Up to (eV) | ε₁(0) so far | Electrons' worth of strength |
| --- | --- | --- |
| 2 | 1.001 | 0.00 |
| 3 | 1.005 | 0.01 |
| 4 | 1.011 | 0.05 |
| 5 | 1.055 | 0.53 |
| 6 | 1.211 | 2.89 |
| 7 | 1.364 | 6.12 |
| 8 | 1.518 | 10.46 |
| 9 | 1.674 | 16.15 |
| 10 | 1.787 | 21.22 |
| 12 | 1.921 | 29.23 |
| 14 | 2.030 | 38.36 |
| 16 | 2.095 | 45.57 |
| 18 | 2.152 | 53.80 |
| 20 | 2.210 | 64.38 |
| 22 | 2.267 | 77.05 |
| 24 | 2.342 | 96.57 |
| 26 | 2.393 | 112.54 |
| 28 | 2.427 | 125.05 |
| 30 | 2.447 | 133.20 |
| all | 2.480 | 163.74 |

A complete set of bands would give about the cell's 412 electrons, so 248 are missing, all in transitions above 25.66 eV. One electron's strength at the energy ΔE adds (4π e² ħ²/mV)/ΔE² = 2.00 eV²/ΔE² to the static permittivity. So the permittivity here is too low, by at most 248 × 2.00/25.66² = 0.75, and by less as far as those transitions lie higher.

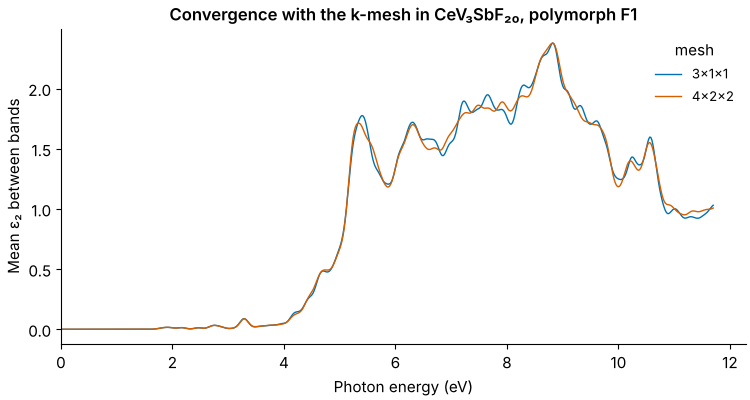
The mean ε₂ of transitions between bands on each k-mesh, as calculated, with no shift and no further smoothing.

#### The gap

The band edges were sought on the finer mesh and in a further run at the held density, at Γ and at the points where the band edges lay without a U. These are VASP's levels in eV round the gap, where the edges and the least direct gap lie.

```
 spin component 2
 k-point     1 :       0.5000    0.5000    0.0000
  band No.  band energies     occupation
    205       0.9121      1.00000
    206       0.9576      1.00000
    207       2.6642      0.00000
    208       2.7485      0.00000
 spin component 1
 k-point     4 :       0.0000    0.0000    0.0000
  band No.  band energies     occupation
    205      -0.6920      1.00000
    206      -0.6696      1.00000
    207       2.0532      0.00000
    208       2.0792      0.00000
```

So r²SCAN+rVV10+U has the valence top at (0.5, 0.5, 0), spin 2 and the conduction bottom at Γ, spin 1, and its gap is 2.0532 − 0.9576 = 1.096 eV. The least direct gap is 1.707 eV, at (0.5, 0.5, 0), spin 2.

A semilocal functional tends to make gaps too narrow, so the levels were calculated again in the hybrid HSE06, with no U. A gap needs fewer k-points than a spectrum does. It was run at 500 eV on a 3×2×1 mesh, with the points where the band edges lay without a U added at no weight where the mesh lacks them. r²SCAN+U was run first with the same settings and no rVV10, to give the starting orbitals and a gap to compare with.

```
 spin component 1
 k-point     1 :       0.0000    0.0000    0.0000
  band No.  band energies     occupation
    205      -0.6962      1.00000
    206      -0.6736      1.00000
    207       2.0515      0.00000
    208       2.0771      0.00000
 k-point     2 :       0.3333    0.0000    0.0000
  band No.  band energies     occupation
    205      -0.6321      1.00000
    206      -0.6215      1.00000
    207       2.0543      0.00000
    208       2.0778      0.00000
 k-point     3 :       0.0000    0.5000    0.0000
  band No.  band energies     occupation
    205      -0.6821      1.00000
    206      -0.6728      1.00000
    207       2.0522      0.00000
    208       2.0784      0.00000
 k-point     4 :       0.3333    0.5000    0.0000
  band No.  band energies     occupation
    205      -0.6302      1.00000
    206      -0.6207      1.00000
    207       2.0536      0.00000
    208       2.0766      0.00000
 spin component 2
 k-point     1 :       0.0000    0.0000    0.0000
  band No.  band energies     occupation
    205       0.9038      1.00000
    206       0.9392      1.00000
    207       2.6728      0.00000
    208       2.7526      0.00000
 k-point     2 :       0.3333    0.0000    0.0000
  band No.  band energies     occupation
    205       0.9035      1.00000
    206       0.9469      1.00000
    207       2.6675      0.00000
    208       2.7534      0.00000
 k-point     3 :       0.0000    0.5000    0.0000
  band No.  band energies     occupation
    205       0.9039      1.00000
    206       0.9390      1.00000
    207       2.6734      0.00000
    208       2.7566      0.00000
 k-point     4 :       0.3333    0.5000    0.0000
  band No.  band energies     occupation
    205       0.9036      1.00000
    206       0.9468      1.00000
    207       2.6670      0.00000
    208       2.7521      0.00000
```

Its gap is 2.0515 − 0.9469 = 1.105 eV, and its least direct gap among these few points 1.720 eV. The hybrid then took these settings and cycles.

```
ENCUT = 500
NBANDS = 232
ISPIN = 2
GGA = PE
LHFCALC = True
HFSCREEN = 0.20787
PRECFOCK = Fast
```

```
       N       E                     dE             d eps       ncg     rms          rms(c)
DAV:   1    -0.386825372071E+03   -0.38683E+03   -0.56386E+00  6560   0.178E+01    0.440E+00
DAV:   2    -0.386908449995E+03   -0.83078E-01   -0.73739E-01  7296   0.805E+00    0.294E+00
DAV:   3    -0.386917529975E+03   -0.90800E-02   -0.13275E-01  7368   0.330E+00    0.225E+00
DAV:   4    -0.386920607461E+03   -0.30775E-02   -0.36607E-02  6864   0.174E+00    0.167E+00
DAV:   5    -0.386920533808E+03    0.73653E-04   -0.95209E-03  5064   0.103E+00    0.128E+00
DAV:   6    -0.386920108108E+03    0.42570E-03   -0.16032E-03  2640   0.624E-01    0.955E-01
DAV:   7    -0.386919847775E+03    0.26033E-03   -0.98218E-04  2448   0.430E-01
   1 F= -.38691985E+03 E0= -.38691985E+03  d E =-.145264E-35  mag=    -0.0000
```

These are its levels at every point that was run.

```
 spin component 1
 k-point     1 :       0.0000    0.0000    0.0000
  band No.  band energies     occupation
    205      -0.9742      1.00000
    206      -0.9604      1.00000
    207       2.1714      0.00000
    208       2.2080      0.00000
 k-point     2 :       0.3333    0.0000    0.0000
  band No.  band energies     occupation
    205      -0.9243      1.00000
    206      -0.9172      1.00000
    207       2.1779      0.00000
    208       2.2059      0.00000
 k-point     3 :       0.0000    0.5000    0.0000
  band No.  band energies     occupation
    205      -0.9662      1.00000
    206      -0.9587      1.00000
    207       2.1725      0.00000
    208       2.2093      0.00000
 k-point     4 :       0.3333    0.5000    0.0000
  band No.  band energies     occupation
    205      -0.9226      1.00000
    206      -0.9169      1.00000
    207       2.1772      0.00000
    208       2.2047      0.00000
 spin component 2
 k-point     1 :       0.0000    0.0000    0.0000
  band No.  band energies     occupation
    205       0.9054      1.00000
    206       0.9372      1.00000
    207       2.7399      0.00000
    208       2.7934      0.00000
 k-point     2 :       0.3333    0.0000    0.0000
  band No.  band energies     occupation
    205       0.9058      1.00000
    206       0.9445      1.00000
    207       2.7379      0.00000
    208       2.8077      0.00000
 k-point     3 :       0.0000    0.5000    0.0000
  band No.  band energies     occupation
    205       0.9054      1.00000
    206       0.9370      1.00000
    207       2.7410      0.00000
    208       2.7975      0.00000
 k-point     4 :       0.3333    0.5000    0.0000
  band No.  band energies     occupation
    205       0.9059      1.00000
    206       0.9444      1.00000
    207       2.7374      0.00000
    208       2.8050      0.00000
```

The valence top lies at (0.333, 0, 0) in spin 2 and the conduction bottom at Γ in spin 1, so the gap is 2.1714 − 0.9445 = 1.227 eV. Among these points the least direct gap is 1.793 eV, at (0.333, 0.5, 0). At the same settings the hybrid thus changes the gap by +0.122 eV. Those settings, with no rVV10, a lower cutoff and fewer points, take the gap from r²SCAN+rVV10+U's 1.096 to 1.105 eV, which no error bar here covers. Against the gap of the spectrum's own bands, HSE06's lies 1.2269 − 1.0956 = 0.1313 eV higher. Moving all their empty levels up by that puts their least direct gap at 1.707 + 0.131 = 1.84 eV.

HSE06's gap in this composition was used in choosing U, so the two gaps aren't independent.

These are the gaps within each spin, from the levels of those two runs.

| Spin | r²SCAN+U (eV) | HSE06 (eV) | Change |
| --- | --- | --- | --- |
| 1 | 2.673 | 3.088 | +0.415 |
| 2 | 1.720 | 1.793 | +0.073 |

So one shift doesn't suit every transition. The table of error bars also has the values with all of them moved by 0.415 eV, which shows what that could do to the permittivity and index, and doesn't apply to the edge.

For an error bar both were run again on a 2×1×1 mesh. First r²SCAN+U, then HSE06:

```
 spin component 2
 k-point     2 :       0.5000    0.0000    0.0000
  band No.  band energies     occupation
    205       0.9036      1.00000
    206       0.9492      1.00000
    207       2.6665      0.00000
    208       2.7518      0.00000
 spin component 1
 k-point     1 :       0.0000    0.0000    0.0000
  band No.  band energies     occupation
    205      -0.6954      1.00000
    206      -0.6731      1.00000
    207       2.0525      0.00000
    208       2.0786      0.00000
```

```
 spin component 2
 k-point     4 :       0.3333    0.5000    0.0000
  band No.  band energies     occupation
    205       0.9100      1.00000
    206       0.9481      1.00000
    207       2.7383      0.00000
    208       2.8062      0.00000
 spin component 1
 k-point     3 :       0.0000    0.5000    0.0000
  band No.  band energies     occupation
    205      -0.9617      1.00000
    206      -0.9550      1.00000
    207       2.1734      0.00000
    208       2.2109      0.00000
```

Here the gaps are 2.0525 − 0.9492 = 1.103 eV and 2.1734 − 0.9481 = 1.225 eV, so the hybrid's change is +0.122 eV. HSE06's gaps on the two meshes differ by |1.2269 − 1.2253| = 0.0016 eV.

Heavy atoms' orbitals make up part of the band edges, but the run with spin–orbit coupling gave no result, because the electrons didn't settle.

#### Which transitions are allowed

A transition's oscillator strength along an axis is f = ΔE |r|² / (ħ²/2m), with r the dipole between its two states, read from VASP's file WAVEDER. It is added up over degenerate levels, for one spin. ħ²/2m is 3.810 eV Å². Here and below, physical constants are CODATA's. V1 is the highest filled band and C1 the lowest empty one. Here a transition counts as allowed if f reaches 0.05 along some axis, as forbidden if it stays under 0.001, and as weak in between. These are the lowest at the points of the further run, among those from at most the 11 highest filled bands to at most the 7 lowest empty ones, with r²SCAN+rVV10+U's own energies.

At (0.5, 0.5, 0):

| ΔE (eV) | Spin | From | To | r² along x, y, z (Å²) | f along x | f along y | f along z | Kind |
| --- | --- | --- | --- | --- | --- | --- | --- | --- |
| 1.707 | 2 | V1 (Ce f 98%) | C1 (V d 83% and F p 16%) | 0.0000, 0.0000, 0.0000 | 0.0000 | 0.0000 | 0.0000 | forbidden |
| 1.752 | 2 | V2 (Ce f 98%) | C1 (V d 83% and F p 16%) | 0.0000, 0.0009, 0.0003 | 0.0000 | 0.0004 | 0.0001 | forbidden |
| 1.791 | 2 | V1 (Ce f 98%) | C2 (V d 83% and F p 16%) | 0.0003, 0.0019, 0.0016 | 0.0001 | 0.0009 | 0.0007 | forbidden |
| 1.816 | 2 | V1 (Ce f 98%) | C3 (V d 82% and F p 16%) | 0.0004, 0.0000, 0.0005 | 0.0002 | 0.0000 | 0.0002 | forbidden |
| 1.836 | 2 | V2 (Ce f 98%) | C2 (V d 83% and F p 16%) | 0.0000, 0.0000, 0.0013 | 0.0000 | 0.0000 | 0.0006 | forbidden |
| 1.862 | 2 | V2 (Ce f 98%) | C3 (V d 82% and F p 16%) | 0.0003, 0.0000, 0.0000 | 0.0001 | 0.0000 | 0.0000 | forbidden |
| 1.912 | 2 | V1 (Ce f 98%) | C4 (V d 82% and F p 17%) | 0.0027, 0.0015, 0.0004 | 0.0014 | 0.0008 | 0.0002 | weak |
| 1.958 | 2 | V2 (Ce f 98%) | C4 (V d 82% and F p 17%) | 0.0005, 0.0001, 0.0000 | 0.0003 | 0.0000 | 0.0000 | forbidden |
| 1.966 | 2 | V1 (Ce f 98%) | C5 (V d 85% and F p 14%) | 0.0012, 0.0000, 0.0007 | 0.0006 | 0.0000 | 0.0004 | forbidden |
| 1.992 | 2 | V1 (Ce f 98%) | C6 (V d 85% and F p 14%) | 0.0007, 0.0000, 0.0007 | 0.0004 | 0.0000 | 0.0004 | forbidden |
| 2.011 | 2 | V2 (Ce f 98%) | C5 (V d 85% and F p 14%) | 0.0000, 0.0001, 0.0000 | 0.0000 | 0.0001 | 0.0000 | forbidden |
| 2.037 | 2 | V2 (Ce f 98%) | C6 (V d 85% and F p 14%) | 0.0002, 0.0000, 0.0000 | 0.0001 | 0.0000 | 0.0000 | forbidden |

At (0, 0.5, 0):

| ΔE (eV) | Spin | From | To | r² along x, y, z (Å²) | f along x | f along y | f along z | Kind |
| --- | --- | --- | --- | --- | --- | --- | --- | --- |
| 1.725 | 2 | V1 (Ce f 98%) | C1 (V d 83% and F p 16%) | 0.0000, 0.0000, 0.0005 | 0.0000 | 0.0000 | 0.0002 | forbidden |
| 1.760 | 2 | V2 (Ce f 98%) | C1 (V d 83% and F p 16%) | 0.0001, 0.0000, 0.0000 | 0.0000 | 0.0000 | 0.0000 | forbidden |
| 1.808 | 2 | V1 (Ce f 98%) | C2 (V d 83% and F p 16%) | 0.0016, 0.0001, 0.0001 | 0.0007 | 0.0001 | 0.0000 | forbidden |
| 1.812 | 2 | V1 (Ce f 98%) | C3 (V d 83% and F p 16%) | 0.0000, 0.0001, 0.0001 | 0.0000 | 0.0000 | 0.0001 | forbidden |
| 1.842 | 2 | V2 (Ce f 98%) | C2 (V d 83% and F p 16%) | 0.0002, 0.0005, 0.0003 | 0.0001 | 0.0003 | 0.0001 | forbidden |
| 1.846 | 2 | V2 (Ce f 98%) | C3 (V d 83% and F p 16%) | 0.0001, 0.0007, 0.0001 | 0.0000 | 0.0003 | 0.0000 | forbidden |
| 1.907 | 2 | V1 (Ce f 98%) | C4 (V d 82% and F p 17%) | 0.0017, 0.0037, 0.0018 | 0.0009 | 0.0018 | 0.0009 | weak |
| 1.941 | 2 | V2 (Ce f 98%) | C4 (V d 82% and F p 17%) | 0.0007, 0.0001, 0.0003 | 0.0003 | 0.0001 | 0.0001 | forbidden |
| 1.990 | 2 | V1 (Ce f 98%) | C5 (V d 85% and F p 14%) | 0.0000, 0.0000, 0.0003 | 0.0000 | 0.0000 | 0.0002 | forbidden |
| 2.001 | 2 | V1 (Ce f 98%) | C6 (V d 85% and F p 14%) | 0.0014, 0.0000, 0.0008 | 0.0008 | 0.0000 | 0.0004 | forbidden |
| 2.024 | 2 | V2 (Ce f 98%) | C5 (V d 85% and F p 14%) | 0.0000, 0.0004, 0.0001 | 0.0000 | 0.0002 | 0.0000 | forbidden |
| 2.035 | 2 | V2 (Ce f 98%) | C6 (V d 85% and F p 14%) | 0.0000, 0.0003, 0.0001 | 0.0000 | 0.0001 | 0.0000 | forbidden |

At (0.333, 0.5, 0):

| ΔE (eV) | Spin | From | To | r² along x, y, z (Å²) | f along x | f along y | f along z | Kind |
| --- | --- | --- | --- | --- | --- | --- | --- | --- |
| 1.711 | 2 | V1 (Ce f 98%) | C1 (V d 83% and F p 16%) | 0.0002, 0.0000, 0.0000 | 0.0001 | 0.0000 | 0.0000 | forbidden |
| 1.754 | 2 | V2 (Ce f 98%) | C1 (V d 83% and F p 16%) | 0.0000, 0.0007, 0.0002 | 0.0000 | 0.0003 | 0.0001 | forbidden |
| 1.795 | 2 | V1 (Ce f 98%) | C2 (V d 83% and F p 16%) | 0.0006, 0.0015, 0.0011 | 0.0003 | 0.0007 | 0.0005 | forbidden |
| 1.815 | 2 | V1 (Ce f 98%) | C3 (V d 82% and F p 16%) | 0.0002, 0.0000, 0.0004 | 0.0001 | 0.0000 | 0.0002 | forbidden |
| 1.837 | 2 | V2 (Ce f 98%) | C2 (V d 83% and F p 16%) | 0.0003, 0.0000, 0.0009 | 0.0001 | 0.0000 | 0.0004 | forbidden |
| 1.858 | 2 | V2 (Ce f 98%) | C3 (V d 82% and F p 16%) | 0.0002, 0.0003, 0.0001 | 0.0001 | 0.0002 | 0.0000 | forbidden |
| 1.913 | 2 | V1 (Ce f 98%) | C4 (V d 82% and F p 17%) | 0.0025, 0.0020, 0.0009 | 0.0013 | 0.0010 | 0.0004 | weak |
| 1.956 | 2 | V2 (Ce f 98%) | C4 (V d 82% and F p 17%) | 0.0001, 0.0000, 0.0004 | 0.0001 | 0.0000 | 0.0002 | forbidden |
| 1.972 | 2 | V1 (Ce f 98%) | C5 (V d 85% and F p 14%) | 0.0006, 0.0000, 0.0008 | 0.0003 | 0.0000 | 0.0004 | forbidden |
| 1.994 | 2 | V1 (Ce f 98%) | C6 (V d 85% and F p 14%) | 0.0008, 0.0000, 0.0006 | 0.0004 | 0.0000 | 0.0003 | forbidden |
| 2.014 | 2 | V2 (Ce f 98%) | C5 (V d 85% and F p 14%) | 0.0001, 0.0000, 0.0000 | 0.0000 | 0.0000 | 0.0000 | forbidden |
| 2.037 | 2 | V2 (Ce f 98%) | C6 (V d 85% and F p 14%) | 0.0002, 0.0002, 0.0001 | 0.0001 | 0.0001 | 0.0000 | forbidden |

At Γ:

| ΔE (eV) | Spin | From | To | r² along x, y, z (Å²) | f along x | f along y | f along z | Kind |
| --- | --- | --- | --- | --- | --- | --- | --- | --- |
| 1.725 | 2 | V1 (Ce f 98%) | C1 (V d 83% and F p 16%) | 0.0000, 0.0000, 0.0005 | 0.0000 | 0.0000 | 0.0002 | forbidden |
| 1.759 | 2 | V2 (Ce f 98%) | C1 (V d 83% and F p 16%) | 0.0001, 0.0000, 0.0000 | 0.0001 | 0.0000 | 0.0000 | forbidden |
| 1.804 | 2 | V1 (Ce f 98%) | C2 (V d 83% and F p 16%) | 0.0000, 0.0001, 0.0002 | 0.0000 | 0.0000 | 0.0001 | forbidden |
| 1.811 | 2 | V1 (Ce f 98%) | C3 (V d 83% and F p 16%) | 0.0018, 0.0002, 0.0001 | 0.0009 | 0.0001 | 0.0001 | forbidden |
| 1.838 | 2 | V2 (Ce f 98%) | C2 (V d 83% and F p 16%) | 0.0001, 0.0009, 0.0004 | 0.0000 | 0.0004 | 0.0002 | forbidden |
| 1.845 | 2 | V2 (Ce f 98%) | C3 (V d 83% and F p 16%) | 0.0001, 0.0002, 0.0000 | 0.0001 | 0.0001 | 0.0000 | forbidden |
| 1.905 | 2 | V1 (Ce f 98%) | C4 (V d 82% and F p 17%) | 0.0013, 0.0030, 0.0014 | 0.0007 | 0.0015 | 0.0007 | weak |
| 1.940 | 2 | V2 (Ce f 98%) | C4 (V d 82% and F p 17%) | 0.0008, 0.0001, 0.0002 | 0.0004 | 0.0000 | 0.0001 | forbidden |
| 1.988 | 2 | V1 (Ce f 98%) | C5 (V d 85% and F p 14%) | 0.0001, 0.0001, 0.0007 | 0.0001 | 0.0001 | 0.0004 | forbidden |
| 2.000 | 2 | V1 (Ce f 98%) | C6 (V d 85% and F p 14%) | 0.0013, 0.0000, 0.0010 | 0.0007 | 0.0000 | 0.0005 | forbidden |
| 2.022 | 2 | V2 (Ce f 98%) | C5 (V d 85% and F p 14%) | 0.0000, 0.0006, 0.0002 | 0.0000 | 0.0003 | 0.0001 | forbidden |
| 2.034 | 2 | V2 (Ce f 98%) | C6 (V d 85% and F p 14%) | 0.0000, 0.0001, 0.0000 | 0.0000 | 0.0001 | 0.0000 | forbidden |

The lowest transition, at (0.5, 0.5, 0), goes from Ce f 98% to V d 83% and F p 16%. It is forbidden. None of the transitions listed is allowed.

#### The spectrum

These are rows of VASP's imaginary part, every 0.1 eV and then every 0.5, on the 4×2×2 mesh, from just under the gap, before any shift.

```
  frequency dependent IMAGINARY DIELECTRIC FUNCTION (independent particle, no local field effects) density-density
     E(ev)      X         Y         Z
    1.500000    0.000006    0.000005    0.000007
    1.600000    0.000251    0.000314    0.000313
    1.700000    0.002749    0.003966    0.003429
    1.800000    0.010372    0.012219    0.010749
    1.900000    0.018184    0.015925    0.014615
    2.000000    0.015417    0.008316    0.012859
    2.100000    0.016631    0.004834    0.014193
    2.200000    0.017225    0.002699    0.016273
    2.300000    0.004067    0.002701    0.003490
    2.400000    0.006435    0.018711    0.001116
    2.500000    0.009443    0.023271    0.001812
    2.600000    0.003699    0.017952    0.010228
    2.700000    0.003942    0.050019    0.031548
    2.800000    0.004518    0.057175    0.028929
    2.900000    0.002680    0.043228    0.009152
    3.000000    0.002190    0.011926    0.006283
    3.100000    0.013182    0.002329    0.018757
    3.200000    0.059945    0.006055    0.083041
    3.300000    0.090440    0.008962    0.158479
    3.400000    0.039646    0.005210    0.066685
    3.500000    0.028752    0.006161    0.028942
    3.600000    0.037624    0.011690    0.031460
    3.700000    0.042909    0.020179    0.033724
    3.800000    0.032899    0.037787    0.033028
    3.900000    0.033518    0.043767    0.034429
    4.000000    0.044573    0.041142    0.055709
    4.100000    0.047282    0.120360    0.071235
    4.200000    0.064274    0.207955    0.099113
    4.300000    0.090916    0.236786    0.119715
    4.400000    0.155635    0.375760    0.162354
    4.500000    0.244705    0.438889    0.240277
    4.600000    0.344728    0.529200    0.373776
    4.700000    0.374790    0.626032    0.473775
    4.800000    0.353762    0.615725    0.508241
    4.900000    0.351862    0.648999    0.634336
    5.000000    0.376746    0.829463    0.801238
    5.100000    0.459145    1.113450    1.154624
    5.200000    0.661664    1.647518    1.957551
    5.300000    0.827013    1.940613    2.319274
    5.400000    1.029734    1.894396    2.143813
    5.500000    1.212837    1.727938    1.813278
    5.600000    1.267265    1.619837    1.582525
    5.700000    1.106581    1.442530    1.463698
    5.800000    0.971352    1.309910    1.369447
    5.900000    0.881189    1.369213    1.333040
    6.000000    0.925957    1.477125    1.613465
    6.100000    1.056261    1.608070    1.795710
    6.200000    1.169976    1.709321    1.927373
    6.300000    1.305778    1.756482    2.040632
    6.400000    1.299121    1.736269    1.884562
    6.500000    1.163856    1.769762    1.673583
    6.600000    1.156948    1.777984    1.545268
    6.700000    1.266228    1.709688    1.551664
    6.800000    1.321449    1.605992    1.529534
    6.900000    1.502664    1.573056    1.575794
    7.000000    1.631326    1.651919    1.626735
    7.100000    1.744048    1.713864    1.666735
    7.200000    1.892503    1.683807    1.755272
    7.300000    2.020977    1.607148    1.761329
    7.400000    2.079532    1.605939    1.777815
    7.500000    2.050015    1.663926    1.878966
    7.600000    1.920132    1.706022    1.882505
    7.700000    1.830458    1.772439    1.880292
    7.800000    1.778042    1.760649    1.916952
    7.900000    1.789476    1.908388    1.966411
    8.000000    1.706549    1.954924    1.857257
    8.100000    1.672958    2.003209    1.795335
    8.200000    1.821719    2.026354    1.883690
    8.300000    1.935029    1.901392    1.990279
    8.400000    1.894453    1.831214    2.119469
    8.500000    1.931452    1.979598    2.318656
    8.600000    2.050598    2.145081    2.509928
    8.700000    2.156858    2.328611    2.452488
    8.800000    2.305064    2.509446    2.316218
    8.900000    2.338016    2.317313    2.231765
    9.000000    2.244110    1.913419    2.056967
    9.100000    2.176336    1.772852    1.916643
    9.200000    2.050822    1.809430    1.794817
    9.300000    1.894906    1.822514    1.661088
    9.400000    1.761609    1.809565    1.616466
    9.500000    1.813620    1.673401    1.653651
    9.600000    1.963165    1.454292    1.672002
    9.700000    1.992792    1.400697    1.573194
    9.800000    1.809967    1.379394    1.402870
    9.900000    1.487325    1.224114    1.162434
   10.000000    1.311629    1.184671    1.054769
   10.100000    1.251504    1.337922    1.247535
   10.200000    1.293187    1.465082    1.440422
   10.300000    1.274208    1.432781    1.336553
   10.400000    1.314469    1.425877    1.269556
   10.500000    1.392076    1.599471    1.512869
   10.600000    1.319615    1.591905    1.669679
   10.700000    1.174846    1.298926    1.445420
   10.800000    1.033673    1.054885    1.171056
   10.900000    0.959576    1.029668    1.111764
   11.000000    0.895281    1.024366    1.087066
   11.100000    0.865654    1.009300    1.016325
   11.200000    0.897022    0.978483    0.980450
   11.300000    0.935862    0.975077    1.019869
   11.400000    0.919625    0.980523    1.037633
   11.500000    0.955138    0.955397    1.042579
   11.600000    1.006439    0.926641    1.058318
   11.700000    0.996237    0.918977    1.110290
   12.000000    1.015611    1.079749    1.306047
   12.500000    0.972436    1.255297    1.399443
   13.000000    1.180351    1.154905    1.258182
   13.500000    1.136003    1.036704    0.973426
   14.000000    0.942789    0.902750    0.810813
   14.500000    0.772973    0.752638    0.795813
   15.000000    0.708992    0.696463    0.784190
   15.500000    0.732698    0.752426    0.699554
   16.000000    0.698520    0.772706    0.734151
   16.500000    0.730614    0.745116    0.710619
   17.000000    0.746358    0.723631    0.748149
   17.500000    0.795370    0.782400    0.756716
   18.000000    0.775941    0.785358    0.851884
   18.500000    0.853364    0.832081    0.835884
   19.000000    0.926158    0.835528    0.855333
   19.500000    0.929683    0.936183    0.909047
   20.000000    0.959504    0.939342    0.846420
   20.500000    1.018211    0.943783    0.928652
   21.000000    0.989394    0.953396    0.886806
   21.500000    1.004385    0.915422    0.893072
   22.000000    1.078613    0.974743    0.972116
   22.500000    0.956465    1.328619    1.254983
   23.000000    0.959732    0.926177    0.894535
   23.500000    1.168103    1.198219    1.169153
   24.000000    1.295352    1.187993    1.406773
   24.500000    0.967523    0.976083    0.959795
```

Every transition under 30 eV was moved up by the 0.131 eV that brings the gap to HSE06's, with its dipole kept, and ε₁ was found again. That takes the mean static permittivity from 2.48 to 2.46, with principal values from 2.32 to 2.65.

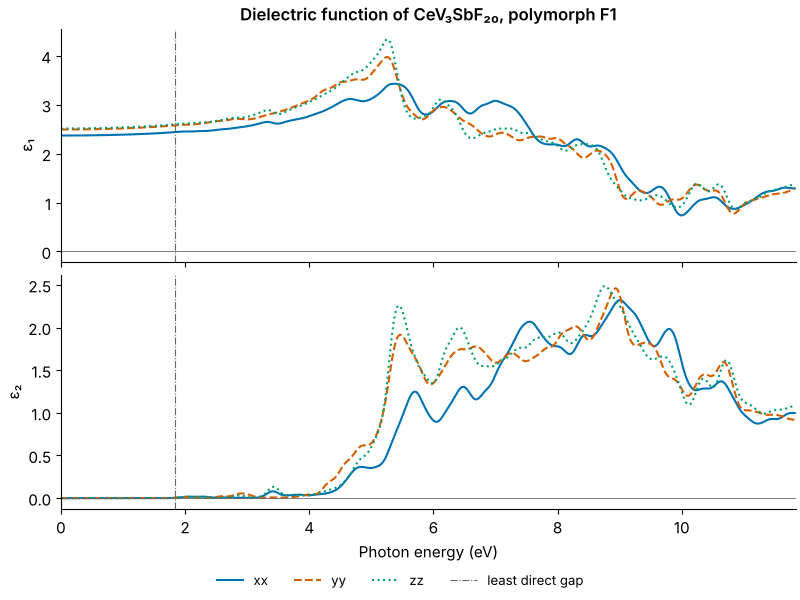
The real (top) and imaginary (bottom) diagonal parts of the dielectric tensor from independent transitions in r²SCAN+rVV10+U, moved up by 0.13 eV to HSE06's gap, smoothed by 0.05 eV.

The table gives the tensor that results, in the axes above, each value as a mean over 0.02 eV. The complex index is n + ik = √ε, the absorption coefficient is α = 4πk/λ, and the reflectance face on is |(√ε − 1)/(√ε + 1)|². In the table n, k and α are those of the mean of the tensor's diagonal, and R is the mean over its three principal polarisations.

| Energy (eV) | ε₁ xx | ε₁ yy | ε₁ zz | ε₁ xy | ε₁ xz | ε₁ yz | ε₂ xx | ε₂ yy | ε₂ zz | ε₂ xy | ε₂ xz | ε₂ yz | n | k | α (1/µm) | R (%) |
| --- | --- | --- | --- | --- | --- | --- | --- | --- | --- | --- | --- | --- | --- | --- | --- | --- |
| 0.0 | 2.37 | 2.49 | 2.51 | 0.01 | -0.06 | 0.14 | 0.00 | 0.00 | 0.00 | 0.00 | 0.00 | 0.00 | 1.568 | 0.000 | 0.00 | 4.9 |
| 0.5 | 2.38 | 2.50 | 2.52 | 0.01 | -0.06 | 0.14 | 0.00 | 0.00 | 0.00 | 0.00 | 0.00 | 0.00 | 1.570 | 0.000 | 0.00 | 4.9 |
| 0.9 | 2.39 | 2.51 | 2.53 | 0.01 | -0.06 | 0.14 | 0.00 | 0.00 | 0.00 | 0.00 | 0.00 | 0.00 | 1.574 | 0.000 | 0.00 | 5.0 |
| 1.0 | 2.39 | 2.52 | 2.54 | 0.01 | -0.06 | 0.14 | 0.00 | 0.00 | 0.00 | 0.00 | 0.00 | 0.00 | 1.575 | 0.000 | 0.00 | 5.0 |
| 1.1 | 2.39 | 2.52 | 2.54 | 0.01 | -0.06 | 0.14 | 0.00 | 0.00 | 0.00 | 0.00 | 0.00 | 0.00 | 1.576 | 0.000 | 0.00 | 5.0 |
| 1.2 | 2.40 | 2.53 | 2.55 | 0.01 | -0.06 | 0.14 | 0.00 | 0.00 | 0.00 | 0.00 | 0.00 | 0.00 | 1.578 | 0.000 | 0.00 | 5.0 |
| 1.3 | 2.40 | 2.53 | 2.55 | 0.01 | -0.06 | 0.14 | 0.00 | 0.00 | 0.00 | 0.00 | 0.00 | 0.00 | 1.580 | 0.000 | 0.00 | 5.1 |
| 1.4 | 2.41 | 2.54 | 2.56 | 0.01 | -0.06 | 0.15 | 0.00 | 0.00 | 0.00 | 0.00 | 0.00 | 0.00 | 1.582 | 0.000 | 0.00 | 5.1 |
| 1.5 | 2.41 | 2.55 | 2.57 | 0.01 | -0.06 | 0.15 | 0.00 | 0.00 | 0.00 | 0.00 | 0.00 | 0.00 | 1.584 | 0.000 | 0.00 | 5.1 |
| 1.6 | 2.42 | 2.56 | 2.58 | 0.01 | -0.06 | 0.15 | 0.00 | 0.00 | 0.00 | 0.00 | 0.00 | 0.00 | 1.587 | 0.000 | 0.00 | 5.1 |
| 1.7 | 2.43 | 2.56 | 2.59 | 0.01 | -0.06 | 0.15 | 0.00 | 0.00 | 0.00 | 0.00 | 0.00 | 0.00 | 1.589 | 0.000 | 0.00 | 5.2 |
| 1.8 | 2.44 | 2.58 | 2.60 | 0.01 | -0.06 | 0.15 | 0.00 | 0.00 | 0.00 | 0.00 | 0.00 | 0.00 | 1.593 | 0.000 | 0.00 | 5.2 |
| 1.9 | 2.45 | 2.59 | 2.61 | 0.00 | -0.06 | 0.15 | 0.01 | 0.01 | 0.01 | 0.00 | 0.00 | -0.01 | 1.597 | 0.003 | 0.05 | 5.3 |
| 2.0 | 2.45 | 2.59 | 2.62 | 0.01 | -0.06 | 0.16 | 0.02 | 0.02 | 0.01 | -0.01 | 0.01 | -0.01 | 1.598 | 0.005 | 0.10 | 5.3 |
| 2.1 | 2.45 | 2.59 | 2.62 | 0.01 | -0.06 | 0.17 | 0.02 | 0.01 | 0.01 | -0.01 | 0.01 | -0.01 | 1.599 | 0.004 | 0.10 | 5.3 |
| 2.2 | 2.46 | 2.61 | 2.63 | 0.01 | -0.07 | 0.17 | 0.01 | 0.01 | 0.01 | 0.00 | 0.01 | 0.00 | 1.602 | 0.003 | 0.07 | 5.4 |
| 2.3 | 2.46 | 2.62 | 2.64 | 0.01 | -0.07 | 0.17 | 0.02 | 0.00 | 0.02 | -0.01 | 0.02 | -0.01 | 1.605 | 0.004 | 0.10 | 5.4 |
| 2.4 | 2.47 | 2.64 | 2.65 | 0.01 | -0.08 | 0.18 | 0.01 | 0.00 | 0.01 | 0.00 | 0.01 | 0.00 | 1.608 | 0.002 | 0.04 | 5.4 |
| 2.5 | 2.49 | 2.67 | 2.67 | 0.01 | -0.08 | 0.18 | 0.00 | 0.01 | 0.00 | 0.00 | 0.00 | 0.00 | 1.615 | 0.002 | 0.05 | 5.5 |
| 2.6 | 2.50 | 2.67 | 2.69 | 0.01 | -0.08 | 0.19 | 0.01 | 0.03 | 0.00 | -0.01 | 0.00 | 0.00 | 1.619 | 0.004 | 0.10 | 5.6 |
| 2.7 | 2.51 | 2.69 | 2.72 | 0.02 | -0.08 | 0.19 | 0.01 | 0.02 | 0.01 | -0.01 | 0.00 | 0.00 | 1.624 | 0.003 | 0.07 | 5.7 |
| 2.8 | 2.53 | 2.72 | 2.74 | 0.02 | -0.08 | 0.20 | 0.00 | 0.04 | 0.03 | 0.00 | -0.01 | 0.02 | 1.631 | 0.007 | 0.20 | 5.8 |
| 2.9 | 2.54 | 2.71 | 2.74 | 0.02 | -0.08 | 0.18 | 0.00 | 0.06 | 0.03 | 0.00 | -0.01 | 0.03 | 1.632 | 0.010 | 0.29 | 5.8 |
| 3.0 | 2.56 | 2.70 | 2.75 | 0.02 | -0.08 | 0.17 | 0.00 | 0.05 | 0.01 | 0.00 | 0.00 | 0.01 | 1.634 | 0.007 | 0.21 | 5.8 |
| 3.1 | 2.58 | 2.71 | 2.79 | 0.02 | -0.09 | 0.18 | 0.00 | 0.02 | 0.01 | 0.00 | 0.00 | 0.00 | 1.641 | 0.003 | 0.09 | 5.9 |
| 3.2 | 2.62 | 2.75 | 2.84 | 0.01 | -0.10 | 0.20 | 0.01 | 0.00 | 0.01 | 0.00 | 0.00 | 0.00 | 1.654 | 0.002 | 0.08 | 6.1 |
| 3.3 | 2.66 | 2.79 | 2.90 | 0.01 | -0.13 | 0.21 | 0.04 | 0.00 | 0.05 | 0.00 | -0.02 | 0.00 | 1.667 | 0.009 | 0.32 | 6.3 |
| 3.4 | 2.64 | 2.82 | 2.87 | 0.01 | -0.10 | 0.21 | 0.09 | 0.01 | 0.15 | -0.01 | -0.08 | 0.02 | 1.666 | 0.025 | 0.87 | 6.2 |
| 3.5 | 2.60 | 2.85 | 2.79 | 0.02 | -0.03 | 0.21 | 0.06 | 0.01 | 0.10 | -0.01 | -0.04 | 0.01 | 1.658 | 0.016 | 0.58 | 6.1 |
| 3.6 | 2.65 | 2.89 | 2.85 | 0.02 | -0.05 | 0.22 | 0.03 | 0.01 | 0.03 | 0.00 | 0.00 | 0.00 | 1.672 | 0.007 | 0.24 | 6.3 |
| 3.7 | 2.68 | 2.94 | 2.91 | 0.02 | -0.06 | 0.23 | 0.04 | 0.01 | 0.03 | 0.00 | 0.00 | 0.00 | 1.685 | 0.008 | 0.28 | 6.5 |
| 3.8 | 2.70 | 2.98 | 2.95 | 0.02 | -0.07 | 0.25 | 0.04 | 0.02 | 0.03 | 0.00 | 0.02 | 0.00 | 1.697 | 0.009 | 0.34 | 6.7 |
| 3.9 | 2.72 | 3.04 | 3.00 | 0.02 | -0.10 | 0.27 | 0.04 | 0.03 | 0.03 | 0.00 | 0.03 | 0.00 | 1.709 | 0.010 | 0.40 | 6.8 |
| 4.0 | 2.77 | 3.09 | 3.06 | 0.02 | -0.12 | 0.27 | 0.03 | 0.05 | 0.03 | -0.01 | 0.00 | 0.01 | 1.723 | 0.011 | 0.43 | 7.0 |
| 4.1 | 2.81 | 3.16 | 3.12 | 0.03 | -0.11 | 0.28 | 0.04 | 0.04 | 0.05 | 0.00 | -0.01 | 0.01 | 1.741 | 0.012 | 0.51 | 7.3 |
| 4.2 | 2.85 | 3.28 | 3.18 | 0.03 | -0.11 | 0.30 | 0.05 | 0.09 | 0.07 | 0.01 | -0.01 | -0.01 | 1.762 | 0.019 | 0.80 | 7.6 |
| 4.3 | 2.91 | 3.33 | 3.26 | 0.01 | -0.12 | 0.36 | 0.06 | 0.19 | 0.09 | 0.01 | -0.01 | 0.00 | 1.779 | 0.032 | 1.39 | 7.8 |
| 4.4 | 2.98 | 3.38 | 3.32 | 0.02 | -0.12 | 0.38 | 0.08 | 0.22 | 0.11 | 0.00 | -0.02 | 0.05 | 1.796 | 0.038 | 1.71 | 8.1 |
| 4.5 | 3.06 | 3.48 | 3.43 | 0.01 | -0.12 | 0.38 | 0.13 | 0.33 | 0.14 | 0.01 | -0.01 | 0.06 | 1.823 | 0.055 | 2.50 | 8.5 |
| 4.6 | 3.11 | 3.46 | 3.54 | 0.01 | -0.13 | 0.39 | 0.22 | 0.43 | 0.21 | 0.00 | -0.01 | 0.06 | 1.838 | 0.078 | 3.65 | 8.8 |
| 4.7 | 3.12 | 3.52 | 3.64 | 0.02 | -0.15 | 0.43 | 0.32 | 0.49 | 0.33 | -0.01 | -0.01 | 0.05 | 1.854 | 0.102 | 4.86 | 9.0 |
| 4.8 | 3.08 | 3.52 | 3.68 | 0.01 | -0.15 | 0.49 | 0.37 | 0.61 | 0.45 | -0.02 | -0.02 | 0.09 | 1.855 | 0.128 | 6.24 | 9.1 |
| 4.9 | 3.07 | 3.51 | 3.73 | 0.03 | -0.18 | 0.54 | 0.36 | 0.62 | 0.49 | -0.03 | -0.02 | 0.11 | 1.858 | 0.132 | 6.58 | 9.1 |
| 5.0 | 3.12 | 3.62 | 3.88 | 0.05 | -0.19 | 0.62 | 0.35 | 0.62 | 0.59 | -0.03 | -0.04 | 0.17 | 1.887 | 0.138 | 6.99 | 9.6 |
| 5.1 | 3.20 | 3.79 | 4.02 | 0.06 | -0.22 | 0.70 | 0.37 | 0.77 | 0.75 | 0.00 | -0.05 | 0.23 | 1.923 | 0.163 | 8.44 | 10.1 |
| 5.2 | 3.32 | 3.95 | 4.28 | 0.02 | -0.27 | 0.89 | 0.42 | 1.00 | 0.99 | -0.01 | -0.09 | 0.41 | 1.973 | 0.203 | 10.71 | 10.9 |
| 5.3 | 3.43 | 4.00 | 4.39 | 0.08 | -0.25 | 0.90 | 0.60 | 1.47 | 1.70 | -0.08 | -0.22 | 0.91 | 2.010 | 0.313 | 16.82 | 12.1 |
| 5.4 | 3.43 | 3.61 | 3.76 | 0.20 | -0.10 | 0.38 | 0.78 | 1.90 | 2.29 | 0.00 | -0.23 | 1.24 | 1.945 | 0.426 | 23.32 | 12.4 |
| 5.5 | 3.41 | 3.16 | 3.09 | 0.17 | -0.10 | -0.13 | 0.96 | 1.93 | 2.23 | 0.15 | -0.10 | 1.06 | 1.852 | 0.460 | 25.66 | 11.9 |
| 5.6 | 3.29 | 2.90 | 2.77 | 0.06 | -0.21 | -0.28 | 1.16 | 1.77 | 1.90 | 0.19 | -0.11 | 0.68 | 1.786 | 0.450 | 25.56 | 10.8 |
| 5.7 | 3.05 | 2.79 | 2.70 | -0.02 | -0.22 | -0.18 | 1.28 | 1.66 | 1.65 | 0.18 | -0.21 | 0.47 | 1.744 | 0.439 | 25.36 | 9.9 |
| 5.8 | 2.82 | 2.68 | 2.74 | -0.10 | -0.17 | -0.12 | 1.16 | 1.51 | 1.49 | 0.14 | -0.26 | 0.41 | 1.706 | 0.407 | 23.91 | 9.0 |
| 5.9 | 2.79 | 2.75 | 2.78 | -0.12 | -0.11 | -0.06 | 1.01 | 1.33 | 1.40 | 0.04 | -0.28 | 0.33 | 1.705 | 0.366 | 21.87 | 8.6 |
| 6.0 | 2.85 | 2.90 | 2.94 | -0.09 | -0.10 | 0.05 | 0.90 | 1.34 | 1.31 | -0.02 | -0.25 | 0.28 | 1.736 | 0.341 | 20.72 | 8.7 |
| 6.1 | 3.00 | 2.95 | 3.15 | -0.03 | -0.11 | 0.23 | 0.90 | 1.44 | 1.51 | -0.06 | -0.34 | 0.38 | 1.779 | 0.360 | 22.26 | 9.5 |
| 6.2 | 3.07 | 2.96 | 3.03 | 0.06 | 0.05 | 0.20 | 1.02 | 1.57 | 1.77 | -0.03 | -0.34 | 0.60 | 1.785 | 0.407 | 25.57 | 10.0 |
| 6.3 | 3.08 | 2.87 | 2.93 | 0.07 | 0.05 | 0.09 | 1.13 | 1.69 | 1.87 | 0.10 | -0.22 | 0.71 | 1.776 | 0.439 | 28.05 | 10.3 |
| 6.4 | 3.04 | 2.76 | 2.71 | -0.06 | 0.00 | -0.07 | 1.27 | 1.75 | 2.03 | 0.15 | -0.25 | 0.84 | 1.751 | 0.480 | 31.12 | 10.6 |
| 6.5 | 2.88 | 2.65 | 2.41 | -0.18 | 0.08 | -0.36 | 1.33 | 1.75 | 1.95 | 0.06 | -0.29 | 0.82 | 1.700 | 0.492 | 32.44 | 10.5 |
| 6.6 | 2.80 | 2.61 | 2.30 | -0.17 | 0.13 | -0.56 | 1.21 | 1.75 | 1.74 | -0.08 | -0.18 | 0.60 | 1.670 | 0.469 | 31.36 | 9.9 |
| 6.7 | 2.91 | 2.49 | 2.34 | -0.07 | 0.01 | -0.59 | 1.13 | 1.79 | 1.57 | -0.16 | -0.16 | 0.36 | 1.668 | 0.450 | 30.53 | 9.5 |
| 6.8 | 3.00 | 2.39 | 2.43 | 0.02 | 0.03 | -0.50 | 1.24 | 1.73 | 1.55 | -0.11 | -0.31 | 0.16 | 1.675 | 0.449 | 30.92 | 9.3 |
| 6.9 | 3.03 | 2.34 | 2.45 | 0.00 | 0.22 | -0.34 | 1.30 | 1.64 | 1.54 | -0.09 | -0.32 | 0.09 | 1.674 | 0.446 | 31.18 | 9.2 |
| 7.0 | 3.10 | 2.39 | 2.51 | 0.02 | 0.32 | -0.26 | 1.44 | 1.57 | 1.55 | -0.12 | -0.14 | 0.12 | 1.694 | 0.449 | 31.87 | 9.4 |
| 7.1 | 3.04 | 2.44 | 2.51 | 0.06 | 0.24 | -0.23 | 1.60 | 1.62 | 1.62 | -0.12 | 0.03 | 0.13 | 1.699 | 0.475 | 34.16 | 9.6 |
| 7.2 | 2.99 | 2.40 | 2.52 | 0.08 | 0.11 | -0.21 | 1.70 | 1.69 | 1.65 | -0.14 | 0.06 | 0.13 | 1.698 | 0.495 | 36.11 | 9.8 |
| 7.3 | 2.94 | 2.30 | 2.51 | 0.17 | 0.04 | -0.19 | 1.84 | 1.71 | 1.73 | -0.15 | -0.01 | 0.14 | 1.689 | 0.521 | 38.54 | 10.1 |
| 7.4 | 2.80 | 2.26 | 2.42 | 0.27 | 0.09 | -0.19 | 1.99 | 1.63 | 1.77 | -0.07 | -0.03 | 0.13 | 1.669 | 0.539 | 40.44 | 10.0 |
| 7.5 | 2.61 | 2.32 | 2.42 | 0.29 | 0.06 | -0.17 | 2.06 | 1.59 | 1.75 | 0.05 | 0.05 | 0.12 | 1.657 | 0.544 | 41.35 | 9.9 |
| 7.6 | 2.40 | 2.35 | 2.41 | 0.22 | -0.05 | -0.15 | 2.07 | 1.65 | 1.85 | 0.17 | 0.05 | 0.12 | 1.645 | 0.565 | 43.53 | 10.0 |
| 7.7 | 2.25 | 2.35 | 2.31 | 0.13 | -0.11 | -0.14 | 1.96 | 1.68 | 1.89 | 0.17 | -0.05 | 0.11 | 1.620 | 0.568 | 44.34 | 9.9 |
| 7.8 | 2.19 | 2.33 | 2.26 | 0.09 | -0.07 | -0.09 | 1.86 | 1.77 | 1.88 | 0.17 | -0.14 | 0.09 | 1.609 | 0.571 | 45.15 | 9.8 |
| 7.9 | 2.19 | 2.29 | 2.24 | 0.04 | 0.00 | 0.00 | 1.78 | 1.76 | 1.90 | 0.15 | -0.18 | 0.14 | 1.600 | 0.566 | 45.34 | 9.6 |
| 8.0 | 2.19 | 2.34 | 2.16 | 0.04 | 0.07 | -0.03 | 1.79 | 1.86 | 1.96 | 0.11 | -0.13 | 0.30 | 1.603 | 0.583 | 47.26 | 9.9 |
| 8.1 | 2.14 | 2.22 | 2.05 | 0.08 | 0.05 | -0.17 | 1.74 | 1.96 | 1.90 | 0.11 | -0.07 | 0.32 | 1.576 | 0.592 | 48.61 | 9.9 |
| 8.2 | 2.21 | 2.15 | 2.09 | 0.12 | -0.01 | -0.23 | 1.67 | 1.98 | 1.80 | 0.15 | -0.05 | 0.27 | 1.575 | 0.576 | 47.88 | 9.6 |
| 8.3 | 2.32 | 2.02 | 2.18 | 0.09 | -0.07 | -0.29 | 1.77 | 2.03 | 1.85 | 0.26 | -0.12 | 0.22 | 1.590 | 0.593 | 49.86 | 10.1 |
| 8.4 | 2.24 | 1.90 | 2.20 | -0.05 | -0.03 | -0.27 | 1.92 | 1.94 | 1.95 | 0.30 | -0.21 | 0.12 | 1.577 | 0.615 | 52.32 | 10.3 |
| 8.5 | 2.13 | 1.95 | 2.19 | -0.12 | 0.03 | -0.19 | 1.90 | 1.83 | 2.07 | 0.22 | -0.23 | 0.11 | 1.572 | 0.615 | 52.95 | 10.2 |
| 8.6 | 2.17 | 2.08 | 2.16 | -0.15 | 0.08 | -0.16 | 1.90 | 1.92 | 2.25 | 0.19 | -0.23 | 0.17 | 1.593 | 0.635 | 55.33 | 10.7 |
| 8.7 | 2.16 | 2.05 | 1.96 | -0.18 | 0.12 | -0.24 | 2.02 | 2.10 | 2.47 | 0.12 | -0.25 | 0.23 | 1.591 | 0.690 | 60.84 | 11.7 |
| 8.8 | 2.09 | 1.95 | 1.61 | -0.16 | 0.21 | -0.31 | 2.12 | 2.26 | 2.49 | 0.05 | -0.25 | 0.17 | 1.558 | 0.736 | 65.68 | 12.4 |
| 8.9 | 1.98 | 1.71 | 1.40 | -0.10 | 0.28 | -0.30 | 2.26 | 2.47 | 2.35 | 0.05 | -0.18 | 0.13 | 1.518 | 0.777 | 70.11 | 12.9 |
| 9.0 | 1.76 | 1.24 | 1.27 | -0.12 | 0.32 | -0.33 | 2.34 | 2.43 | 2.26 | 0.07 | -0.07 | 0.12 | 1.443 | 0.813 | 74.12 | 13.4 |
| 9.1 | 1.54 | 1.03 | 1.12 | -0.13 | 0.27 | -0.40 | 2.27 | 2.02 | 2.12 | 0.03 | 0.05 | 0.08 | 1.359 | 0.786 | 72.49 | 12.6 |
| 9.2 | 1.42 | 1.17 | 1.08 | -0.11 | 0.16 | -0.41 | 2.20 | 1.79 | 1.96 | 0.03 | 0.05 | -0.04 | 1.332 | 0.744 | 69.39 | 11.5 |
| 9.3 | 1.26 | 1.26 | 1.05 | -0.12 | 0.15 | -0.37 | 2.10 | 1.79 | 1.84 | 0.01 | 0.01 | -0.18 | 1.312 | 0.729 | 68.67 | 11.0 |
| 9.4 | 1.19 | 1.21 | 1.05 | -0.13 | 0.16 | -0.19 | 1.95 | 1.83 | 1.70 | 0.00 | 0.00 | -0.25 | 1.285 | 0.710 | 67.64 | 10.3 |
| 9.5 | 1.21 | 1.13 | 1.12 | -0.11 | 0.16 | -0.08 | 1.79 | 1.81 | 1.62 | -0.06 | 0.00 | -0.18 | 1.273 | 0.683 | 65.75 | 9.6 |
| 9.6 | 1.33 | 0.98 | 1.16 | -0.03 | 0.23 | -0.02 | 1.78 | 1.74 | 1.64 | -0.05 | -0.02 | -0.11 | 1.270 | 0.677 | 65.84 | 9.6 |
| 9.7 | 1.32 | 0.94 | 1.11 | 0.00 | 0.34 | 0.01 | 1.92 | 1.51 | 1.67 | 0.00 | 0.13 | -0.02 | 1.257 | 0.676 | 66.48 | 9.7 |
| 9.8 | 1.10 | 1.05 | 0.97 | -0.03 | 0.21 | -0.06 | 2.01 | 1.41 | 1.62 | 0.06 | 0.35 | 0.06 | 1.229 | 0.684 | 67.89 | 9.6 |
| 9.9 | 0.83 | 1.07 | 0.90 | -0.08 | -0.05 | -0.12 | 1.90 | 1.40 | 1.46 | 0.08 | 0.35 | 0.03 | 1.177 | 0.673 | 67.57 | 9.4 |
| 10.0 | 0.71 | 1.06 | 0.91 | -0.14 | -0.16 | -0.10 | 1.58 | 1.27 | 1.24 | 0.07 | 0.18 | -0.02 | 1.122 | 0.607 | 61.57 | 8.2 |
| 10.1 | 0.82 | 1.22 | 1.13 | -0.22 | -0.15 | -0.02 | 1.35 | 1.17 | 1.06 | 0.03 | 0.09 | 0.00 | 1.152 | 0.518 | 53.07 | 6.4 |
| 10.2 | 0.96 | 1.38 | 1.39 | -0.28 | -0.19 | 0.03 | 1.25 | 1.28 | 1.16 | -0.11 | -0.01 | 0.15 | 1.225 | 0.503 | 52.02 | 6.3 |
| 10.3 | 1.06 | 1.35 | 1.37 | -0.16 | -0.09 | -0.18 | 1.28 | 1.44 | 1.41 | -0.30 | -0.17 | 0.35 | 1.251 | 0.550 | 57.43 | 7.0 |
| 10.4 | 1.07 | 1.24 | 1.21 | 0.07 | 0.10 | -0.52 | 1.28 | 1.46 | 1.39 | -0.28 | -0.12 | 0.22 | 1.220 | 0.563 | 59.40 | 7.8 |
| 10.5 | 1.12 | 1.24 | 1.27 | 0.16 | 0.10 | -0.64 | 1.29 | 1.41 | 1.26 | -0.12 | 0.05 | -0.15 | 1.225 | 0.540 | 57.45 | 7.5 |
| 10.6 | 1.08 | 1.25 | 1.42 | 0.12 | 0.00 | -0.46 | 1.38 | 1.54 | 1.42 | -0.01 | 0.07 | -0.52 | 1.258 | 0.575 | 61.73 | 7.5 |
| 10.7 | 0.94 | 0.99 | 1.22 | 0.07 | -0.03 | -0.03 | 1.35 | 1.63 | 1.66 | 0.03 | 0.02 | -0.67 | 1.208 | 0.641 | 69.50 | 8.5 |
| 10.8 | 0.87 | 0.76 | 0.89 | 0.02 | -0.02 | 0.36 | 1.22 | 1.40 | 1.54 | 0.04 | 0.00 | -0.43 | 1.109 | 0.624 | 68.33 | 8.7 |
| 10.9 | 0.87 | 0.80 | 0.85 | -0.03 | -0.03 | 0.40 | 1.08 | 1.11 | 1.24 | 0.04 | 0.01 | -0.09 | 1.063 | 0.537 | 59.33 | 7.2 |
| 11.0 | 0.95 | 0.98 | 0.99 | -0.06 | -0.04 | 0.30 | 0.98 | 1.02 | 1.11 | -0.01 | -0.02 | 0.13 | 1.094 | 0.475 | 52.91 | 5.4 |
| 11.1 | 1.01 | 1.04 | 1.04 | -0.02 | -0.02 | 0.13 | 0.92 | 1.03 | 1.10 | -0.05 | -0.04 | 0.22 | 1.112 | 0.458 | 51.48 | 4.8 |
| 11.2 | 1.10 | 1.07 | 1.06 | 0.01 | -0.01 | 0.00 | 0.87 | 1.01 | 1.04 | -0.04 | -0.03 | 0.20 | 1.126 | 0.432 | 49.04 | 4.3 |
| 11.3 | 1.20 | 1.10 | 1.15 | 0.03 | -0.01 | -0.06 | 0.88 | 0.99 | 0.98 | -0.02 | -0.06 | 0.14 | 1.149 | 0.414 | 47.43 | 4.1 |
| 11.4 | 1.23 | 1.15 | 1.24 | 0.03 | 0.04 | -0.08 | 0.93 | 0.97 | 1.01 | 0.02 | -0.07 | 0.08 | 1.174 | 0.413 | 47.70 | 4.1 |
| 11.5 | 1.24 | 1.17 | 1.26 | -0.02 | 0.08 | -0.06 | 0.92 | 0.98 | 1.04 | 0.03 | -0.02 | 0.04 | 1.182 | 0.415 | 48.40 | 4.2 |
| 11.6 | 1.30 | 1.19 | 1.29 | -0.03 | 0.05 | -0.01 | 0.94 | 0.97 | 1.04 | -0.01 | 0.05 | 0.05 | 1.194 | 0.410 | 48.19 | 4.1 |
| 11.7 | 1.31 | 1.22 | 1.33 | -0.02 | -0.04 | 0.01 | 1.00 | 0.93 | 1.05 | 0.00 | 0.07 | 0.09 | 1.206 | 0.412 | 48.86 | 4.2 |
| 11.8 | 1.29 | 1.28 | 1.38 | -0.04 | -0.10 | 0.00 | 1.00 | 0.92 | 1.09 | 0.00 | 0.02 | 0.13 | 1.218 | 0.411 | 49.13 | 4.3 |
| 12.0 | 1.27 | 1.40 | 1.41 | -0.03 | -0.09 | -0.10 | 1.05 | 1.01 | 1.21 | -0.05 | -0.11 | 0.19 | 1.246 | 0.437 | 53.13 | 4.9 |
| 12.5 | 1.32 | 1.27 | 1.12 | 0.02 | 0.06 | -0.21 | 0.93 | 1.27 | 1.40 | 0.00 | -0.11 | -0.01 | 1.216 | 0.494 | 62.53 | 5.9 |
| 13.0 | 1.24 | 1.08 | 0.95 | 0.02 | 0.15 | -0.15 | 1.20 | 1.20 | 1.29 | -0.03 | -0.06 | -0.05 | 1.169 | 0.526 | 69.26 | 6.3 |
| 13.5 | 1.16 | 0.96 | 0.87 | 0.02 | 0.19 | -0.05 | 1.05 | 1.04 | 0.94 | 0.06 | 0.11 | -0.04 | 1.099 | 0.459 | 62.84 | 5.0 |
| 14.0 | 1.01 | 0.96 | 0.93 | -0.06 | -0.02 | -0.12 | 0.94 | 0.92 | 0.78 | -0.01 | 0.03 | -0.10 | 1.066 | 0.414 | 58.73 | 4.0 |
| 14.5 | 0.95 | 0.97 | 1.01 | 0.04 | -0.01 | -0.06 | 0.84 | 0.80 | 0.79 | -0.09 | 0.01 | -0.11 | 1.059 | 0.381 | 55.94 | 3.4 |
| 15.0 | 1.03 | 1.04 | 1.04 | 0.02 | 0.03 | 0.00 | 0.76 | 0.70 | 0.80 | 0.03 | -0.03 | -0.08 | 1.077 | 0.350 | 53.19 | 2.9 |
| 15.5 | 1.16 | 1.15 | 1.09 | -0.01 | 0.07 | 0.01 | 0.71 | 0.74 | 0.69 | 0.00 | 0.05 | -0.04 | 1.112 | 0.321 | 50.39 | 2.5 |
| 16.0 | 1.18 | 1.17 | 1.16 | 0.00 | 0.03 | -0.04 | 0.68 | 0.74 | 0.70 | -0.02 | 0.03 | -0.08 | 1.127 | 0.313 | 50.76 | 2.5 |
| 16.5 | 1.22 | 1.17 | 1.15 | 0.03 | 0.00 | 0.02 | 0.71 | 0.73 | 0.70 | 0.01 | 0.06 | -0.03 | 1.131 | 0.316 | 52.84 | 2.5 |
| 17.0 | 1.25 | 1.19 | 1.21 | 0.01 | -0.02 | 0.02 | 0.74 | 0.74 | 0.76 | 0.01 | 0.03 | -0.03 | 1.149 | 0.324 | 55.83 | 2.7 |
| 17.5 | 1.27 | 1.22 | 1.20 | -0.02 | -0.01 | 0.02 | 0.75 | 0.76 | 0.76 | 0.00 | 0.00 | -0.03 | 1.158 | 0.327 | 58.07 | 2.8 |
| 18.0 | 1.27 | 1.21 | 1.23 | -0.03 | -0.01 | 0.01 | 0.77 | 0.78 | 0.82 | 0.01 | 0.00 | -0.02 | 1.163 | 0.340 | 62.00 | 3.0 |
| 18.5 | 1.28 | 1.23 | 1.22 | -0.03 | -0.01 | 0.02 | 0.87 | 0.84 | 0.79 | -0.02 | 0.01 | -0.01 | 1.170 | 0.356 | 66.75 | 3.2 |
| 19.0 | 1.31 | 1.24 | 1.20 | 0.03 | 0.01 | 0.00 | 0.90 | 0.83 | 0.86 | -0.03 | 0.00 | 0.01 | 1.176 | 0.367 | 70.60 | 3.4 |
| 19.5 | 1.22 | 1.28 | 1.18 | 0.02 | 0.01 | 0.01 | 0.92 | 0.89 | 0.88 | -0.01 | 0.01 | -0.03 | 1.172 | 0.383 | 75.77 | 3.6 |
| 20.0 | 1.24 | 1.21 | 1.13 | 0.00 | 0.00 | 0.01 | 0.93 | 0.94 | 0.86 | 0.02 | 0.02 | 0.01 | 1.159 | 0.391 | 79.35 | 3.7 |
| 20.5 | 1.21 | 1.18 | 1.20 | 0.02 | 0.00 | -0.01 | 1.01 | 0.92 | 0.89 | 0.00 | 0.01 | -0.04 | 1.166 | 0.403 | 83.72 | 3.9 |
| 21.0 | 1.17 | 1.18 | 1.10 | 0.03 | -0.03 | 0.01 | 1.02 | 0.93 | 0.92 | -0.02 | -0.01 | -0.04 | 1.150 | 0.416 | 88.59 | 4.1 |
| 21.5 | 1.13 | 1.15 | 1.11 | 0.01 | 0.04 | 0.06 | 1.02 | 0.94 | 0.94 | 0.01 | -0.04 | 0.00 | 1.144 | 0.422 | 92.05 | 4.2 |
| 22.0 | 1.49 | 1.43 | 1.43 | 0.02 | 0.09 | 0.02 | 0.93 | 0.92 | 0.84 | 0.02 | -0.02 | 0.02 | 1.255 | 0.356 | 79.46 | 3.7 |
| 22.5 | -0.37 | 0.42 | 0.24 | -0.21 | -0.04 | 0.30 | 1.37 | 1.93 | 1.29 | 0.18 | 0.03 | 0.09 | 0.903 | 0.847 | 193.19 | 17.9 |
| 23.0 | 0.64 | 0.26 | 0.65 | -0.14 | 0.01 | -0.16 | 0.97 | 1.05 | 0.89 | 0.00 | 0.03 | 0.06 | 0.898 | 0.541 | 126.09 | 8.4 |
| 23.5 | 0.93 | 0.90 | 1.08 | -0.09 | 0.07 | 0.05 | 1.02 | 1.02 | 0.99 | -0.01 | 0.07 | 0.02 | 1.088 | 0.464 | 110.55 | 5.0 |
| 24.0 | 0.61 | 0.39 | 0.58 | 0.02 | -0.24 | -0.09 | 1.34 | 1.34 | 1.49 | -0.15 | -0.05 | 0.12 | 1.003 | 0.691 | 168.19 | 10.8 |
| 24.5 | 0.38 | 0.46 | 0.28 | 0.09 | 0.04 | -0.15 | 1.03 | 0.96 | 1.11 | -0.06 | -0.06 | -0.01 | 0.857 | 0.602 | 149.50 | 10.2 |
| 25.0 | 0.54 | 0.55 | 0.47 | 0.09 | 0.02 | -0.12 | 1.05 | 1.03 | 0.96 | 0.03 | -0.01 | -0.09 | 0.911 | 0.555 | 140.71 | 8.2 |

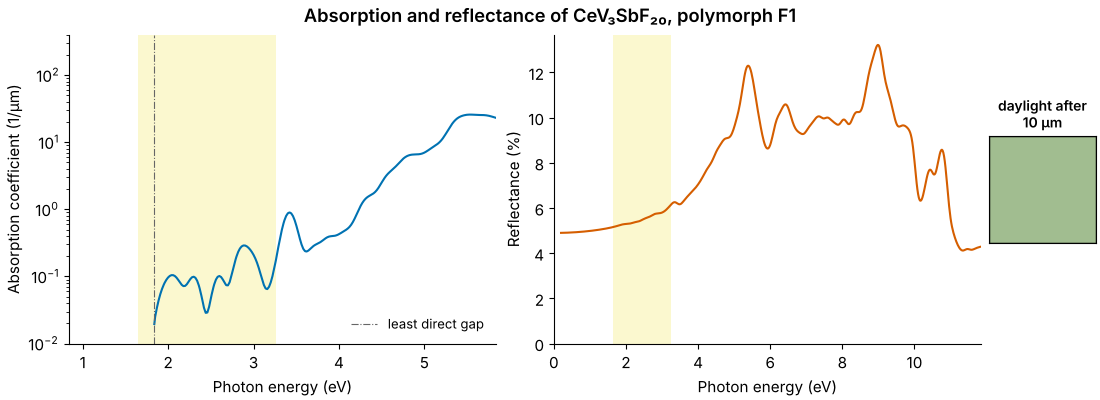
The absorption coefficient of the mean permittivity (left), and the reflectance face on as a mean over polarisations, smoothed by 0.05 eV (middle), moved up by 0.13 eV to HSE06's gap. Yellow marks the visible range. The square is the colour of daylight after 10 µm of the crystal, with no loss to reflection.

Daylight that has passed 10 µm of the crystal has the CIELAB coordinates L* 73, a* -18, b* 19, which is yellow-green. With no shift it has L* 77, a* -27, b* 42, which is yellow-green. Daylight and the eye are the CIE's standards, D65 and the observer of 1931.

These are the most prominent peaks of the mean ε₂ between bands below 12 eV, after smoothing by 0.1 eV. The shares are those of the transitions within 0.25 eV of each, by the shells on which they start and end.

| Energy (eV) | ε₂ | Largest shares |
| --- | --- | --- |
| 5.52 | 1.63 | F p → V d 79% and F p → F p 15% |
| 8.90 | 2.32 | F p → V d 56%, F p → F p 15% and F p → Ce f 12% |
| 10.66 | 1.45 | F p → V d 29%, F p → F p 16% and F p → Ce d 16% |

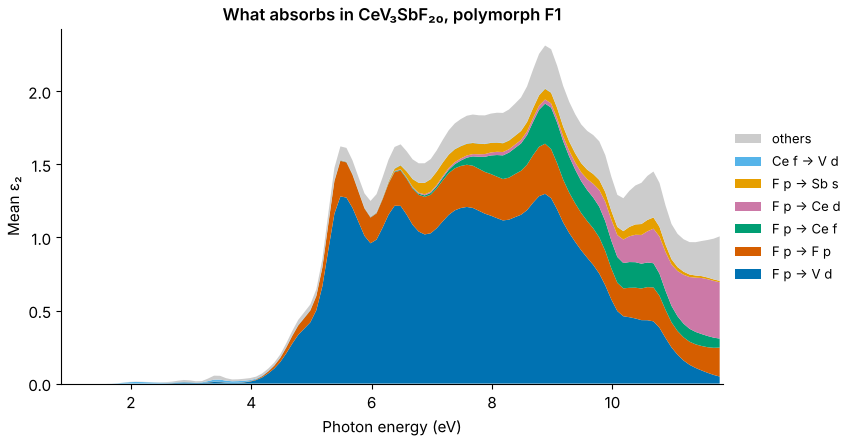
The mean ε₂, moved up by 0.13 eV to HSE06's gap, smoothed by 0.1 eV and split by the shells on which its transitions start and end. The shares are those at the coarser mesh's points, by the states' weights in the atoms' spheres.

#### Energy loss and films

A fast electron loses energy in proportion to −Im(1/ε), which peaks at a plasmon, where ε₁ passes through zero. A peak at which ε₁ stays far from zero comes from transitions between bands, and the main plasmon can lie above the range shown. Local fields, which are left out, move such peaks, and transitions above 30 eV count here only by their static part. The curve is highest near the end of its range, and isn't reliable there, since local fields can damp such a rise strongly and the calculated bands are running out.

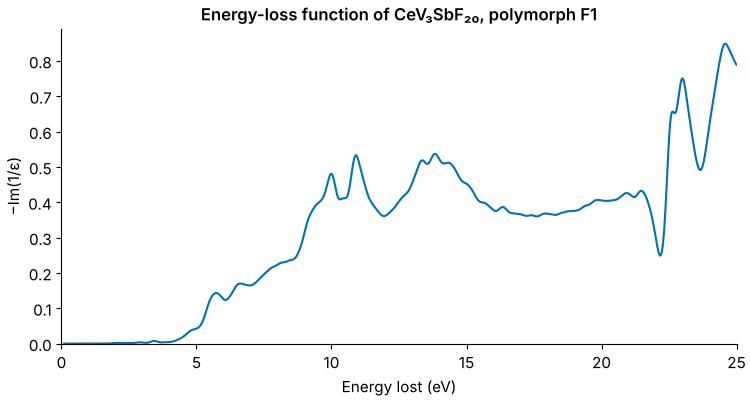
The loss function of the mean permittivity, as fast electrons would see it at small angles, moved up by 0.13 eV to HSE06's gap, smoothed by 0.1 eV.

| Peak (eV) | −Im(1/ε) | ε₁ there | ε₂ there |
| --- | --- | --- | --- |
| 10.90 | 0.53 | 0.84 | 1.14 |
| 13.84 | 0.54 | 0.91 | 0.95 |
| 23.00 | 0.75 | 0.51 | 0.97 |

A free-standing film of thickness d passes the share |(1 − r²) e^(iδ) / (1 − r² e^(2iδ))|² of the light, with r = (√ε − 1)/(√ε + 1) and δ = 2π √ε d/λ. The table gives it in %, for the mean permittivity.

| Wavelength (nm) | 50 nm | 200 nm | 1000 nm |
| --- | --- | --- | --- |
| 193 | 18.6 | 0.2 | 0.0 |
| 248 | 59.9 | 21.2 | 0.1 |
| 355 | 76.2 | 83.9 | 45.5 |
| 405 | 80.1 | 79.4 | 84.7 |
| 486 | 83.9 | 83.0 | 77.4 |
| 589 | 87.7 | 96.3 | 74.9 |
| 656 | 89.6 | 98.9 | 91.8 |
| 1064 | 95.7 | 83.0 | 99.7 |
| 1550 | 97.9 | 83.3 | 99.8 |
| 2500 | 99.2 | 90.1 | 89.9 |

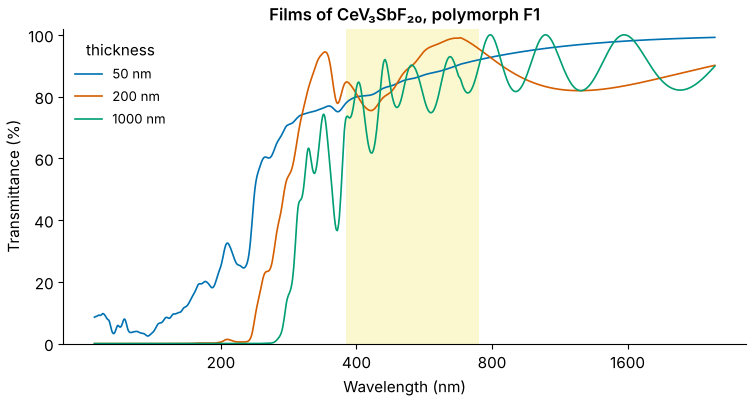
The transmittance of free-standing films of fine grains, with their interference fringes, moved up by 0.13 eV to HSE06's gap. Yellow marks the visible range.

#### Refractive index

Under the gap the principal indices are the roots of the tensor's eigenvalues, and the birefringence is the greatest less the least. The lattice's part, which lowers the index in the infrared, is left out.

| Wavelength (nm) | Least | Middle | Greatest | Mean | Birefringence |
| --- | --- | --- | --- | --- | --- |
| 1064 | 1.531 | 1.561 | 1.638 | 1.577 | 0.107 |
| 1550 | 1.527 | 1.557 | 1.632 | 1.572 | 0.105 |
| 2500 | 1.525 | 1.554 | 1.629 | 1.569 | 0.104 |
| 5000 | 1.524 | 1.553 | 1.627 | 1.568 | 0.104 |

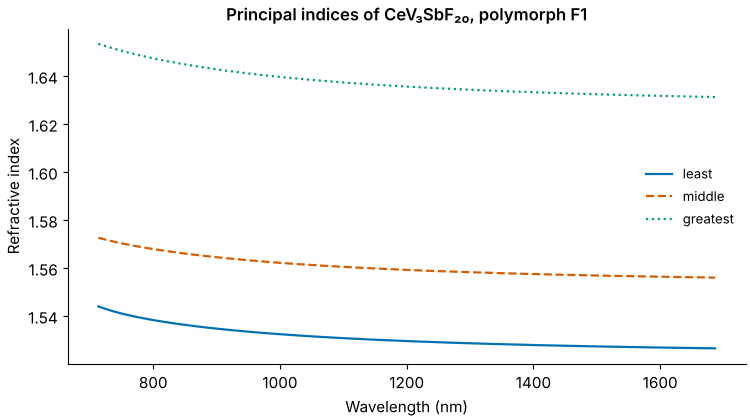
The three principal refractive indices where the crystal doesn't absorb by direct transitions, moved up by 0.13 eV to HSE06's gap. The lattice's part is left out.

Up to 1.38 eV the mean permittivity fits Sellmeier's form n² = 1.9181 + 0.5418 λ²/(λ² − 0.05679), with λ in µm, and misses by 1.1e-05 as a root mean square. From it come the group index, n − λ dn/dλ, and the dispersion of the group velocity, λ³/(2πc²) d²n/dλ². The lattice's part, which turns the dispersion negative in the infrared, is left out.

| Wavelength (nm) | Index | Group index | Dispersion (fs²/mm) |
| --- | --- | --- | --- |
| 1064 | 1.577 | 1.597 | 115 |
| 1550 | 1.573 | 1.581 | 72 |
| 2500 | 1.570 | 1.573 | 43 |

#### As a solar absorber

A film of thickness d with a mirror behind it absorbs the share 1 − exp(−2αd) of each energy in the standard spectrum AM1.5G (ASTM G173, 1000 W/m²), which gives its short-circuit current J. Its dark current is taken as the emission of a perfect absorber with its gap of 1.2269 eV, without spin–orbit coupling, at 300 K: J₀ = 2πq (kT)³ (x² + 2x + 2) exp(−x)/(h³c²) = 1.57e-15 mA/cm², with q the electron's charge and x the gap over kT. So a weak edge lowers the current, and isn't allowed to raise the open-circuit voltage, V = kT ln(J/J₀ + 1)/q. The efficiency is the greatest power on the diode's curve, J × V × the fill factor, over the sunlight's. All the sunlight above the gap would give 38.7 mA/cm² and 33.2%, which is Shockley and Queisser's limit. Defects, reflection and transport are left out.

| Thickness (nm) | J (mA/cm²) | Share of the light above the gap (%) | V (V) | Fill factor | Efficiency (%) |
| --- | --- | --- | --- | --- | --- |
| 50 | 0.20 | 1 | 0.840 | 0.865 | 0.1 |
| 100 | 0.40 | 1 | 0.858 | 0.868 | 0.3 |
| 200 | 0.79 | 2 | 0.875 | 0.870 | 0.6 |
| 500 | 1.86 | 5 | 0.897 | 0.872 | 1.5 |
| 1000 | 3.41 | 9 | 0.913 | 0.874 | 2.7 |
| 2000 | 5.90 | 15 | 0.927 | 0.875 | 4.8 |
| 5000 | 10.70 | 28 | 0.942 | 0.877 | 8.8 |

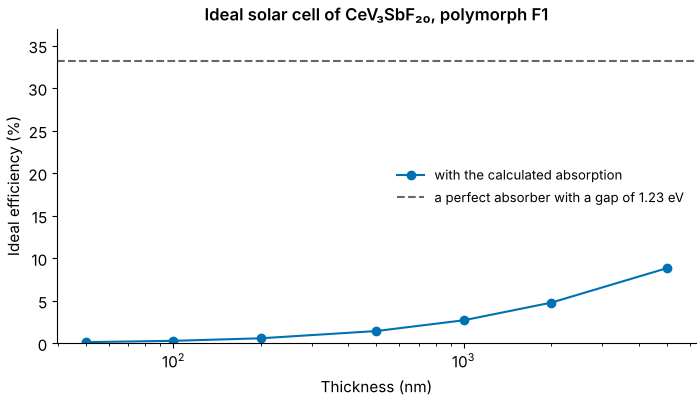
An ideal solar cell's efficiency against the film's thickness, with two passes of the light and a perfect absorber's dark current.

#### Error bars

Each value was found again from the coarser mesh's spectrum, and with the gap raised by its own error bar. Its error bar is the root of the sum of the two changes' squares. That covers the sampling of the Brillouin zone alone. The last column has each value with r²SCAN+rVV10+U's own gap. Neither covers excitons, local fields or the lattice's motion.

|  | Finer mesh | Coarser mesh | Gap raised by its error bar | ± | Shifted by 0.42 eV | With no shift |
| --- | --- | --- | --- | --- | --- | --- |
| Mean electronic permittivity after the shift | 2.460 | 2.462 | 2.460 | 0.002 | 2.418 | 2.480 |
| Least principal permittivity | 2.321 | 2.322 | 2.321 | 0.001 | 2.286 | 2.338 |
| Greatest principal permittivity | 2.647 | 2.649 | 2.647 | 0.002 | 2.596 | 2.672 |
| Mean index at 1064 nm | 1.5769 | 1.5775 | 1.5768 | 0.0006 | 1.5624 | 1.5839 |
| Birefringence at 1064 nm without local fields | 0.1068 | 0.1071 | 0.1068 | 0.0003 | 0.1026 | 0.1089 |
| Energy at which absorption first reaches 1 per µm (eV) | 4.234 | 4.227 | 4.236 | 0.007 | 4.507 | 4.108 |
| Absorption 0.5 eV above the least direct gap (1/µm) | 0.09 | 0.09 | 0.09 | 0.00 | 0.10 | 0.08 |
| Absorption 1 eV above the least direct gap (1/µm) | 0.26 | 0.25 | 0.26 | 0.00 | 0.28 | 0.25 |
| Ideal solar efficiency of a 500 nm film (%) | 1.45 | 1.44 | 1.45 | 0.01 | 1.27 | 1.46 |
| Ideal solar efficiency of a 2 µm film (%) | 4.79 | 4.74 | 4.79 | 0.05 | 4.18 | 4.82 |
| Solar limit of a perfect absorber with the same gap (%) | 33.20 | 33.20 | 33.19 | 0.01 | 31.98 | 32.78 |
| Reflectance at 589 nm (%) | 5.31 | 5.32 | 5.30 | 0.01 | 5.13 | 5.43 |

The error bar of HSE06's gaps is the 0.0016 eV between its two meshes, and covers the mesh alone.

#### Limits

The run with spin–orbit coupling gave no result, because the electrons didn't settle.

The least gap is 0.61 eV under the least direct one, and absorption between the two, which needs a phonon, a turned spin or both, is left out.

HSE06's own direct gap is as low as 1.79 eV at its few points, so the single shift's 1.84 eV is too high.

The filling of the f shell comes from one start, and other fillings weren't searched here.

The shift rests on HSE06. Another hybrid can give another gap, which the error bars don't cover.

Local fields differ between the axes, so they can change the birefringence by far more than its error bar here. A self-consistent response to a field includes them, and this spectrum doesn't.

Gaussians at a few k-points give the absorption just above the edge as separate bumps, and what they spill under the least direct gap is cut from ε₂ but kept in ε₁. So the onset and any thin film's efficiency are rough.

Transitions within an open shell (d–d or f–f), which are weak but can set a crystal's colour, aren't described by independent electrons. Nor are the multiplets and the pull of a hole left in such a shell, so an edge that starts on one is rough.

HSE06's gap may not have fully settled, since a run with more cycles gives a slightly different one. The error bars don't cover that.

```

mean index at 1064 nm: 1.622, not 1.577 (3% more)
local fields are still left out, and the other values, tables and pictures keep the first bands
wall time: 5985 s on 16 CPU cores (AMD EPYC)
```

Further known sources of error: the limited number of empty bands; the electrons' incomplete convergence; the PAW files or their frozen cores.

## Carrier masses of CeV3SbF20 (F1)

The bands are VASP's, in r²SCAN, with a Hubbard U where the polymorph has one.

The values are those of state F1-1, which stands for the polymorph.

### The bands

The cell, in Å, is the one relaxed in r²SCAN+rVV10, with 50 atoms. Tensors below are in its Cartesian frame, directions in square brackets are the nearest short multiples of its vectors, within 8°, and k-points are fractions of its reciprocal vectors.

```
    5.4791     0.0000     0.0000
    1.5900     9.5525     0.0000
    1.5965     1.1914    13.1963
```

The density was found in r²SCAN+U without spin–orbit coupling, in VASP, with plane waves to 500 eV on a 5×3×2 mesh. rVV10, which serves the forces, is left out. The density didn't settle in the first tries, of 100 and 200 steps, which the time below includes. The energy was then minimised directly in 182 steps, and the iterations shown are a restart from those orbitals. U − J is 3.7 eV on V d, as fixed by matching HSE06's gap in this compound; 3.5 eV on Ce f, as fixed by matching HSE06's moment in this compound. The moments were started opposed, as in the lowest of the calculated orders, and the cell ended with 0.0 μB. That state is kept at every temperature.

VASP printed these iterations, with the energy, its change and the residuals:

```
       N       E                     dE             d eps       ncg     rms          rms(c)
DAV:   1    -0.477617525815E+03   -0.47762E+03   -0.66784E-04 21000   0.125E-01    0.147E-02
DAV:   2    -0.477617531521E+03   -0.57065E-05   -0.56102E-05 13700   0.784E-02    0.138E-02
DAV:   3    -0.477617532997E+03   -0.14756E-05   -0.19908E-05 12430   0.578E-02    0.686E-03
DAV:   4    -0.477617534206E+03   -0.12088E-05   -0.13440E-05 11870   0.465E-02    0.447E-03
DAV:   5    -0.477617535080E+03   -0.87408E-06   -0.10018E-05 11210   0.424E-02
   1 F= -.47761754E+03 E0= -.47761754E+03  d E =-.106088E-13  mag=    -0.0000
```

Transport needs the bands' slopes within a few kT of each edge, which a uniform mesh smooths over where a valley is narrow. So the levels were found on an 8×4×4 mesh. No band bends sharply enough near an edge to need a finer spacing there. The mesh has 68 distinct k-points. 2 valence and 16 conduction levels come within 1.2 eV of the edges, and BoltzTraP2 fitted each by a Fourier series that reaches 97 Å in real space. The density, the levels and the fit took 17753 s on 60 CPUs (AMD EPYC).

These are the levels in eV that VASP returned at those k-points, beginning with the nearest to either edge. V1 is the highest valence level and C1 the lowest conduction level.

| k | V2 | V1 | C1 | C2 | C3 |
| --- | --- | --- | --- | --- | --- |
| (0.5, 0, 0) | 0.9033 | 0.9489 | 2.0553 | 2.0807 | 2.1529 |
| (0.5, 0, 0.25) | 0.9033 | 0.9489 | 2.0552 | 2.0805 | 2.1531 |
| (0.5, 0, 0.5) | 0.9033 | 0.9489 | 2.0550 | 2.0802 | 2.1534 |
| (0, 0.5, 0.5) | 0.9039 | 0.9390 | 2.0529 | 2.0797 | 2.1507 |
| (0.5, 0.25, 0) | 0.9033 | 0.9488 | 2.0550 | 2.0797 | 2.1527 |
| (0.5, 0.25, 0.25) | 0.9034 | 0.9488 | 2.0548 | 2.0794 | 2.1529 |
| (0.5, 0.25, 0.5) | 0.9033 | 0.9488 | 2.0550 | 2.0797 | 2.1527 |
| (0.5, 0.25, −0.25) | 0.9033 | 0.9488 | 2.0551 | 2.0800 | 2.1524 |
| (0.5, 0.5, 0) | 0.9034 | 0.9488 | 2.0544 | 2.0787 | 2.1523 |
| (0.5, 0.5, 0.25) | 0.9034 | 0.9488 | 2.0547 | 2.0789 | 2.1521 |
| (0.5, 0.5, 0.5) | 0.9034 | 0.9488 | 2.0549 | 2.0792 | 2.1518 |
| (0, 0, 0) | 0.9039 | 0.9391 | 2.0530 | 2.0787 | 2.1498 |
| (0, 0.25, −0.25) | 0.9039 | 0.9390 | 2.0530 | 2.0793 | 2.1502 |
| (0, 0.25, 0.5) | 0.9039 | 0.9390 | 2.0531 | 2.0793 | 2.1502 |
| (0, 0, 0.25) | 0.9039 | 0.9391 | 2.0532 | 2.0787 | 2.1497 |
| (0, 0.25, 0) | 0.9039 | 0.9390 | 2.0533 | 2.0795 | 2.1498 |
| (0, 0, 0.5) | 0.9039 | 0.9391 | 2.0534 | 2.0787 | 2.1496 |
| (0, 0.5, 0.25) | 0.9039 | 0.9390 | 2.0534 | 2.0800 | 2.1503 |
| (0, 0.25, 0.25) | 0.9039 | 0.9390 | 2.0535 | 2.0794 | 2.1497 |
| (0.125, −0.25, 0.5) | 0.9038 | 0.9405 | 2.0536 | 2.0790 | 2.1507 |
| (0, 0.5, 0) | 0.9039 | 0.9390 | 2.0537 | 2.0800 | 2.1499 |
| (0.125, 0.5, 0.5) | 0.9039 | 0.9405 | 2.0538 | 2.0789 | 2.1514 |
| (0.125, 0.5, −0.25) | 0.9038 | 0.9405 | 2.0538 | 2.0790 | 2.1514 |
| (0.125, −0.25, 0.25) | 0.9038 | 0.9405 | 2.0539 | 2.0792 | 2.1505 |
| (0.125, 0, 0) | 0.9038 | 0.9406 | 2.0540 | 2.0784 | 2.1507 |
| (0.125, 0, 0.25) | 0.9038 | 0.9406 | 2.0540 | 2.0784 | 2.1508 |
| (0.125, 0.25, −0.25) | 0.9038 | 0.9406 | 2.0540 | 2.0783 | 2.1515 |
| (0.125, 0.25, 0) | 0.9038 | 0.9406 | 2.0541 | 2.0783 | 2.1514 |
| (0.125, −0.25, −0.25) | 0.9038 | 0.9405 | 2.0541 | 2.0793 | 2.1505 |
| (0.125, 0, 0.5) | 0.9038 | 0.9406 | 2.0542 | 2.0784 | 2.1505 |
| (0.125, −0.25, 0) | 0.9038 | 0.9405 | 2.0542 | 2.0794 | 2.1502 |
| (0.375, 0, 0) | 0.9034 | 0.9475 | 2.0557 | 2.0799 | 2.1529 |
| (0.375, 0, 0.25) | 0.9034 | 0.9475 | 2.0555 | 2.0795 | 2.1533 |
| (0.375, 0, 0.5) | 0.9034 | 0.9475 | 2.0555 | 2.0796 | 2.1534 |
| (0.375, 0, −0.25) | 0.9034 | 0.9475 | 2.0557 | 2.0799 | 2.1530 |
| (0.375, 0.25, 0) | 0.9034 | 0.9475 | 2.0554 | 2.0786 | 2.1532 |
| (0.375, 0.25, 0.25) | 0.9034 | 0.9475 | 2.0555 | 2.0786 | 2.1533 |
| (0.375, 0.25, 0.5) | 0.9034 | 0.9475 | 2.0557 | 2.0789 | 2.1529 |
| (0.375, 0.25, −0.25) | 0.9034 | 0.9475 | 2.0557 | 2.0789 | 2.1529 |
| (0.375, −0.25, 0) | 0.9034 | 0.9475 | 2.0552 | 2.0796 | 2.1523 |
| (0.375, −0.25, 0.25) | 0.9034 | 0.9475 | 2.0552 | 2.0797 | 2.1522 |
| (0.375, −0.25, 0.5) | 0.9034 | 0.9475 | 2.0550 | 2.0793 | 2.1525 |
| (0.125, 0, −0.25) | 0.9038 | 0.9406 | 2.0543 | 2.0785 | 2.1505 |
| (0.125, 0.5, 0) | 0.9038 | 0.9405 | 2.0543 | 2.0793 | 2.1508 |
| (0.125, 0.5, 0.25) | 0.9038 | 0.9405 | 2.0543 | 2.0792 | 2.1507 |
| (0.375, 0.5, 0) | 0.9035 | 0.9474 | 2.0549 | 2.0782 | 2.1526 |
| (0.375, 0.5, 0.25) | 0.9035 | 0.9474 | 2.0552 | 2.0786 | 2.1522 |
| (0.375, 0.5, 0.5) | 0.9035 | 0.9474 | 2.0551 | 2.0786 | 2.1522 |
| (0.375, 0.5, −0.25) | 0.9035 | 0.9474 | 2.0549 | 2.0782 | 2.1525 |
| (0.375, −0.25, −0.25) | 0.9034 | 0.9474 | 2.0549 | 2.0792 | 2.1527 |
| (0.125, 0.25, 0.25) | 0.9038 | 0.9406 | 2.0544 | 2.0783 | 2.1510 |
| (0.125, 0.25, 0.5) | 0.9038 | 0.9406 | 2.0544 | 2.0783 | 2.1512 |
| (0.25, 0.5, −0.25) | 0.9036 | 0.9440 | 2.0549 | 2.0778 | 2.1526 |
| (0.25, −0.25, 0.5) | 0.9036 | 0.9441 | 2.0549 | 2.0786 | 2.1521 |
| (0.25, −0.25, −0.25) | 0.9036 | 0.9441 | 2.0550 | 2.0788 | 2.1519 |
| (0.25, 0.5, 0) | 0.9036 | 0.9441 | 2.0552 | 2.0781 | 2.1523 |
| (0.25, 0.5, 0.5) | 0.9036 | 0.9440 | 2.0552 | 2.0780 | 2.1522 |
| (0.25, −0.25, 0.25) | 0.9036 | 0.9441 | 2.0552 | 2.0789 | 2.1517 |
| (0.25, −0.25, 0) | 0.9036 | 0.9441 | 2.0553 | 2.0791 | 2.1515 |
| (0.25, 0, 0.25) | 0.9036 | 0.9442 | 2.0554 | 2.0784 | 2.1525 |
| (0.25, 0.25, 0) | 0.9036 | 0.9441 | 2.0554 | 2.0775 | 2.1530 |
| (0.25, 0.5, 0.25) | 0.9036 | 0.9440 | 2.0554 | 2.0783 | 2.1519 |
| (0.25, 0, 0.5) | 0.9035 | 0.9442 | 2.0555 | 2.0785 | 2.1524 |
| (0.25, 0.25, −0.25) | 0.9036 | 0.9442 | 2.0556 | 2.0776 | 2.1528 |
| (0.25, 0, 0) | 0.9036 | 0.9442 | 2.0557 | 2.0786 | 2.1524 |
| (0.25, 0.25, 0.25) | 0.9036 | 0.9441 | 2.0557 | 2.0778 | 2.1528 |
| (0.25, 0, −0.25) | 0.9035 | 0.9442 | 2.0558 | 2.0787 | 2.1522 |
| (0.25, 0.25, 0.5) | 0.9036 | 0.9441 | 2.0558 | 2.0778 | 2.1526 |

BoltzTraP2 returned 0.9489 eV for the valence band's top and 2.0529 eV for the conduction band's bottom. Their difference is a gap of 1.104 eV, against 0.092 eV in the run that relaxed the cell, which had rVV10 and other settings, and no Hubbard term. The gap is left as it is, with no hybrid's correction.

A series can swing between its points, so 40 further k-points beside the edges were calculated and kept out of the fit:

| k | V1 calculated | V1 fitted | C1 calculated | C1 fitted |
| --- | --- | --- | --- | --- |
| (0.009, −0.007, 0.011) | 0.9391 | 0.9391 | 2.0530 | 2.0530 |
| (0.006, 0.039, −0.028) | 0.9391 | 0.9391 | 2.0530 | 2.0530 |
| (−0.024, 0.024, 0.071) | 0.9392 | 0.9392 | 2.0531 | 2.0531 |
| (−0.044, 0.102, −0.057) | 0.9393 | 0.9392 | 2.0531 | 2.0532 |
| (0.009, −0.007, 0.261) | 0.9391 | 0.9391 | 2.0532 | 2.0532 |
| (0.006, 0.039, 0.222) | 0.9391 | 0.9391 | 2.0532 | 2.0532 |
| (−0.024, 0.024, 0.321) | 0.9392 | 0.9392 | 2.0534 | 2.0534 |
| (−0.044, 0.102, 0.193) | 0.9393 | 0.9392 | 2.0534 | 2.0534 |
| (0.009, −0.007, −0.489) | 0.9391 | 0.9391 | 2.0534 | 2.0534 |
| (0.006, 0.039, 0.472) | 0.9391 | 0.9391 | 2.0534 | 2.0534 |
| (−0.024, 0.024, −0.429) | 0.9392 | 0.9392 | 2.0533 | 2.0534 |
| (−0.044, 0.102, 0.443) | 0.9393 | 0.9392 | 2.0535 | 2.0534 |
| (0.009, 0.243, 0.011) | 0.9391 | 0.9390 | 2.0534 | 2.0533 |
| (0.006, 0.289, −0.028) | 0.9390 | 0.9390 | 2.0534 | 2.0533 |
| (−0.024, 0.274, 0.071) | 0.9391 | 0.9390 | 2.0535 | 2.0535 |
| (−0.044, 0.352, −0.057) | 0.9392 | 0.9392 | 2.0536 | 2.0536 |
| (0.009, 0.243, −0.489) | 0.9391 | 0.9390 | 2.0532 | 2.0531 |
| (0.006, 0.289, 0.472) | 0.9390 | 0.9390 | 2.0532 | 2.0531 |
| (−0.024, 0.274, −0.429) | 0.9391 | 0.9390 | 2.0530 | 2.0530 |
| (−0.044, 0.352, 0.443) | 0.9392 | 0.9392 | 2.0531 | 2.0531 |
| (−0.491, −0.007, 0.011) | 0.9488 | 0.9489 | 2.0553 | 2.0553 |
| (−0.494, 0.039, −0.028) | 0.9488 | 0.9489 | 2.0553 | 2.0553 |
| (0.476, 0.024, 0.071) | 0.9488 | 0.9488 | 2.0553 | 2.0553 |
| (0.456, 0.102, −0.057) | 0.9487 | 0.9487 | 2.0554 | 2.0554 |
| (−0.491, −0.007, 0.261) | 0.9489 | 0.9489 | 2.0552 | 2.0552 |
| (−0.494, 0.039, 0.222) | 0.9489 | 0.9489 | 2.0552 | 2.0552 |
| (0.476, 0.024, 0.321) | 0.9488 | 0.9488 | 2.0551 | 2.0551 |
| (0.456, 0.102, 0.193) | 0.9487 | 0.9487 | 2.0552 | 2.0552 |
| (−0.491, −0.007, −0.489) | 0.9489 | 0.9489 | 2.0550 | 2.0550 |
| (−0.494, 0.039, 0.472) | 0.9489 | 0.9489 | 2.0550 | 2.0550 |
| (0.476, 0.024, −0.429) | 0.9488 | 0.9488 | 2.0551 | 2.0551 |
| (0.456, 0.102, 0.443) | 0.9487 | 0.9487 | 2.0551 | 2.0552 |
| (−0.491, 0.243, 0.011) | 0.9488 | 0.9488 | 2.0550 | 2.0550 |
| (−0.494, 0.289, −0.028) | 0.9488 | 0.9488 | 2.0549 | 2.0549 |
| (0.476, 0.274, 0.071) | 0.9488 | 0.9488 | 2.0549 | 2.0549 |
| (0.456, 0.352, −0.057) | 0.9486 | 0.9486 | 2.0548 | 2.0548 |
| (−0.491, 0.243, 0.261) | 0.9488 | 0.9488 | 2.0548 | 2.0548 |
| (−0.494, 0.289, 0.222) | 0.9488 | 0.9488 | 2.0547 | 2.0547 |
| (0.476, 0.274, 0.321) | 0.9488 | 0.9488 | 2.0549 | 2.0549 |
| (0.456, 0.352, 0.193) | 0.9486 | 0.9486 | 2.0548 | 2.0548 |

Over all the bands, weighted by how near each level is to its edge, the root mean square miss is 0.0 meV. The series doesn't overshoot the calculated edges.

### Valleys and band edges

A valley is a minimum of a band's distance from the gap. Minima with a barrier of under 15 meV between them count as one valley, which is placed at a point of symmetry if it holds one, and its depth is that of its lowest point. These lie within 0.3 eV of their edge. Copies are those that symmetry makes, less any that are joined in that way, and more copies or bands hold more carriers at the same energy. Each band here holds one electron to a cell, since the two spins are counted apart.

| Carriers | k | Depth (eV) | Copies | Bands |
| --- | --- | --- | --- | --- |
| holes | (0.5, 0, 0) | 0.000 | 1 | 1 |
| holes | (0, 0.5, 0.5) | 0.045 | 1 | 1 |
| electrons | (0, 0.5, 0.5) | 0.000 | 1 | 1 |
| electrons | (0, 0, 0.5) | 0.025 | 1 | 1 |
| electrons | (0, 0, 0.5) | 0.097 | 1 | 1 |
| electrons | (0.5, 0.5, 0.5) | 0.189 | 1 | 1 |

The highest valence band is 0.01 eV wide among the calculated points, and the lowest conduction band 0.00 eV.

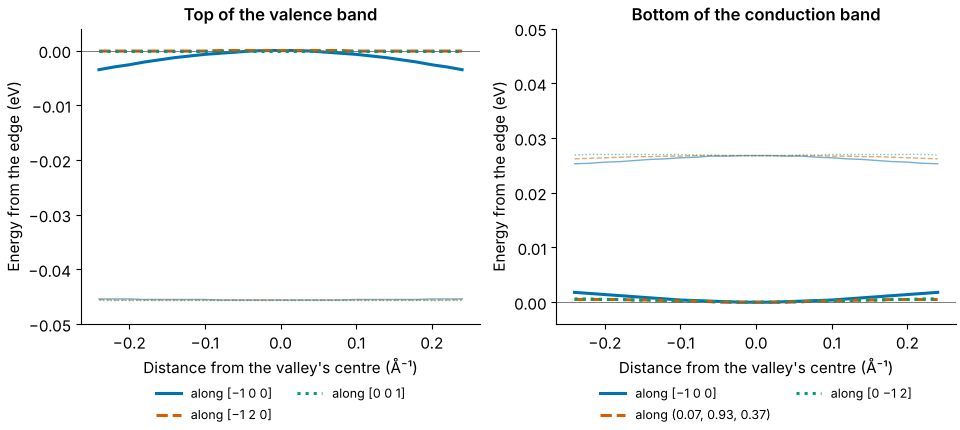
The interpolated bands of CeV3SbF20 (F1) near each edge, in r²SCAN+U, along the three principal axes of that side's conductivity. Thick lines are the band at the edge, and thin ones any of the next three that come into view. The two panels have their own scales.

The band at the holes' edge, in eV from that edge, through k = (0.5, 0, 0):

| Distance (Å⁻¹) | Along [−1 0 0] | Along [−1 2 0] | Along [0 0 1] |
| --- | --- | --- | --- |
| −0.24 | −0.0035 | −0.0001 | 0.0000 |
| −0.22 | −0.0030 | −0.0001 | 0.0000 |
| −0.20 | −0.0026 | −0.0001 | 0.0000 |
| −0.18 | −0.0021 | −0.0001 | 0.0000 |
| −0.16 | −0.0017 | −0.0001 | 0.0000 |
| −0.14 | −0.0013 | −0.0001 | 0.0000 |
| −0.12 | −0.0010 | −0.0001 | 0.0000 |
| −0.10 | −0.0007 | −0.0001 | 0.0000 |
| −0.08 | −0.0005 | 0.0000 | 0.0000 |
| −0.06 | −0.0003 | 0.0000 | 0.0000 |
| −0.04 | −0.0001 | 0.0000 | 0.0000 |
| −0.02 | 0.0000 | 0.0000 | 0.0000 |
| 0.00 | 0.0000 | 0.0000 | 0.0000 |
| 0.02 | 0.0000 | 0.0000 | 0.0000 |
| 0.04 | −0.0001 | 0.0000 | 0.0000 |
| 0.06 | −0.0003 | 0.0000 | 0.0000 |
| 0.08 | −0.0005 | 0.0000 | 0.0000 |
| 0.10 | −0.0007 | −0.0001 | 0.0000 |
| 0.12 | −0.0010 | −0.0001 | 0.0000 |
| 0.14 | −0.0013 | −0.0001 | 0.0000 |
| 0.16 | −0.0017 | −0.0001 | 0.0000 |
| 0.18 | −0.0021 | −0.0001 | 0.0000 |
| 0.20 | −0.0026 | −0.0001 | 0.0000 |
| 0.22 | −0.0030 | −0.0001 | 0.0000 |
| 0.24 | −0.0035 | −0.0001 | 0.0000 |

Its rise is its mean move away from the gap at ±0.04 Å⁻¹, and a parabola has m/mₑ = 3.81 eV Å² × k² over that rise. These masses are the fitted series' at this one point, and the next section's average over all the warm carriers.

| Along | Rise (meV) | Mass (mₑ) |
| --- | --- | --- |
| [−1 0 0] | 0.10 | flat |
| [−1 2 0] | 0.00 | flat |
| [0 0 1] | 0.00 | flat |

The band at the electrons' edge, in eV from that edge, through k = (0, 0.5, 0.5):

| Distance (Å⁻¹) | Along [−1 0 0] | Along (0.07, 0.93, 0.37) | Along [0 −1 2] |
| --- | --- | --- | --- |
| −0.24 | 0.0018 | 0.0005 | 0.0006 |
| −0.22 | 0.0016 | 0.0005 | 0.0006 |
| −0.20 | 0.0014 | 0.0005 | 0.0005 |
| −0.18 | 0.0012 | 0.0005 | 0.0005 |
| −0.16 | 0.0010 | 0.0004 | 0.0004 |
| −0.14 | 0.0008 | 0.0004 | 0.0004 |
| −0.12 | 0.0006 | 0.0003 | 0.0003 |
| −0.10 | 0.0004 | 0.0002 | 0.0003 |
| −0.08 | 0.0003 | 0.0002 | 0.0002 |
| −0.06 | 0.0002 | 0.0001 | 0.0001 |
| −0.04 | 0.0001 | 0.0000 | 0.0001 |
| −0.02 | 0.0000 | 0.0000 | 0.0000 |
| 0.00 | 0.0000 | 0.0000 | 0.0000 |
| 0.02 | 0.0000 | 0.0000 | 0.0000 |
| 0.04 | 0.0001 | 0.0000 | 0.0001 |
| 0.06 | 0.0002 | 0.0001 | 0.0001 |
| 0.08 | 0.0003 | 0.0002 | 0.0002 |
| 0.10 | 0.0004 | 0.0002 | 0.0003 |
| 0.12 | 0.0006 | 0.0003 | 0.0003 |
| 0.14 | 0.0008 | 0.0004 | 0.0004 |
| 0.16 | 0.0010 | 0.0004 | 0.0004 |
| 0.18 | 0.0012 | 0.0005 | 0.0005 |
| 0.20 | 0.0014 | 0.0005 | 0.0005 |
| 0.22 | 0.0016 | 0.0005 | 0.0006 |
| 0.24 | 0.0018 | 0.0005 | 0.0006 |

Its rises and masses are found in the same way.

| Along | Rise (meV) | Mass (mₑ) |
| --- | --- | --- |
| [−1 0 0] | 0.10 | flat |
| (0.07, 0.93, 0.37) | 0.00 | flat |
| [0 −1 2] | 0.10 | flat |

### Effective masses

The mass that counts for conduction averages over every valley and band that the carriers occupy. With one time τ between collisions, σ = ne²τ/m, so the calculated σ/τ and n give the tensor 1/m without any knowledge of τ.

For holes at 300 K, BoltzTraP2 returned these densities and conductivities, with σ/τ in 10¹⁶ S/(m s):

| Fermi level into the band (eV) | Holes per cm³ | xx | xy | xz | yy | yz | zz |
| --- | --- | --- | --- | --- | --- | --- | --- |
| −0.300 | 1.33×10¹⁶ | 0.0001 | 0.0000 | 0.0000 | 0.0000 | 0.0000 | 0.0000 |
| −0.280 | 2.88×10¹⁶ | 0.0001 | 0.0000 | 0.0000 | 0.0000 | 0.0000 | 0.0000 |
| −0.260 | 6.25×10¹⁶ | 0.0003 | 0.0000 | 0.0000 | 0.0000 | 0.0000 | 0.0000 |
| −0.240 | 1.35×10¹⁷ | 0.0006 | 0.0000 | 0.0000 | 0.0000 | 0.0000 | 0.0000 |
| −0.220 | 2.94×10¹⁷ | 0.0012 | 0.0000 | 0.0000 | 0.0000 | 0.0000 | 0.0000 |
| −0.200 | 6.36×10¹⁷ | 0.0027 | 0.0000 | 0.0000 | 0.0000 | 0.0000 | 0.0000 |
| −0.180 | 1.38×10¹⁸ | 0.0058 | 0.0000 | 0.0000 | 0.0000 | 0.0000 | 0.0000 |
| −0.160 | 2.99×10¹⁸ | 0.0126 | 0.0000 | 0.0000 | 0.0000 | 0.0000 | 0.0000 |
| −0.140 | 6.46×10¹⁸ | 0.0273 | 0.0000 | 0.0000 | 0.0000 | 0.0000 | 0.0000 |
| −0.120 | 1.40×10¹⁹ | 0.0586 | 0.0000 | 0.0000 | 0.0000 | 0.0000 | 0.0000 |
| −0.100 | 3.00×10¹⁹ | 0.1247 | 0.0000 | 0.0000 | 0.0001 | 0.0000 | 0.0000 |
| −0.080 | 6.39×10¹⁹ | 0.2599 | 0.0000 | 0.0000 | 0.0002 | 0.0000 | 0.0000 |

Between those rows, the 1.0×10¹⁷ holes per cm³ of a net doping of 10¹⁷ have this σ/τ, in the same unit:

```
    0.000424     0.000000     0.000000
    0.000000     0.000000     0.000000
    0.000000     0.000000     0.000000
```

Dividing by ne²/mₑ = 0.2818, also in that unit, gives 1/m in 1/mₑ:

```
    0.00150     0.00000     0.00000
    0.00000     0.00000     0.00000
    0.00000     0.00000     0.00000
```

Its principal masses are over 30 along [1 0 0], over 30 along [−1 2 0] and over 30 along [0 0 1]. The conductivity mass of grains side by side is their harmonic mean, 1990 mₑ, which says only that the band is flat and its carriers are localised. The Fermi level lies 0.248 eV from the edge, inside the gap, where one parabolic band of free electrons would hold 1.72×10¹⁵ per cm³. The density-of-states mass is therefore (1.00×10¹⁷/1.72×10¹⁵)^(2/3) = 15.0 mₑ.

With four different tenths of the k-points left out of the fit, though never the two at the edges, the conductivity mass is 1992, 1995, 1995 and 1994. Its largest change, 2.2 mₑ, is taken as the error from the sampling.

For electrons at 300 K, BoltzTraP2 returned these densities and conductivities, with σ/τ in 10¹⁶ S/(m s):

| Fermi level into the band (eV) | Electrons per cm³ | xx | xy | xz | yy | yz | zz |
| --- | --- | --- | --- | --- | --- | --- | --- |
| −0.314 | 1.01×10¹⁶ | 0.0000 | 0.0000 | 0.0000 | 0.0000 | 0.0000 | 0.0000 |
| −0.294 | 2.20×10¹⁶ | 0.0000 | 0.0000 | 0.0000 | 0.0000 | 0.0000 | 0.0000 |
| −0.274 | 4.77×10¹⁶ | 0.0000 | 0.0000 | 0.0000 | 0.0000 | 0.0000 | 0.0000 |
| −0.254 | 1.03×10¹⁷ | 0.0001 | 0.0000 | 0.0000 | 0.0000 | 0.0000 | 0.0000 |
| −0.234 | 2.24×10¹⁷ | 0.0001 | 0.0000 | 0.0000 | 0.0000 | 0.0000 | 0.0000 |
| −0.214 | 4.86×10¹⁷ | 0.0002 | 0.0000 | 0.0000 | 0.0001 | 0.0000 | 0.0000 |
| −0.194 | 1.05×10¹⁸ | 0.0005 | 0.0000 | 0.0000 | 0.0002 | 0.0000 | 0.0001 |
| −0.174 | 2.28×10¹⁸ | 0.0011 | 0.0000 | 0.0000 | 0.0004 | 0.0001 | 0.0001 |
| −0.154 | 4.94×10¹⁸ | 0.0025 | −0.0001 | −0.0001 | 0.0008 | 0.0002 | 0.0003 |
| −0.134 | 1.07×10¹⁹ | 0.0053 | −0.0002 | −0.0001 | 0.0016 | 0.0005 | 0.0007 |
| −0.114 | 2.30×10¹⁹ | 0.0114 | −0.0005 | −0.0002 | 0.0035 | 0.0010 | 0.0014 |
| −0.094 | 4.94×10¹⁹ | 0.0241 | −0.0010 | −0.0005 | 0.0076 | 0.0021 | 0.0030 |

Between those rows, the 1.0×10¹⁷ electrons per cm³ of a net doping of 10¹⁷ have this σ/τ, in the same unit:

```
    0.000050    -0.000002    -0.000001
   -0.000002     0.000015     0.000004
   -0.000001     0.000004     0.000006
```

Dividing by ne²/mₑ = 0.2818, also in that unit, gives 1/m in 1/mₑ:

```
    0.00018    -0.00001     0.00000
   -0.00001     0.00005     0.00002
    0.00000     0.00002     0.00002
```

Its principal masses are over 30 along [1 0 0], over 30 along (0.07, 0.93, 0.37) and over 30 along [0 −1 2]. The conductivity mass of grains side by side is their harmonic mean, 11800 mₑ, which says only that the band is flat and its carriers are localised. The Fermi level lies 0.255 eV from the edge, inside the gap, where one parabolic band of free electrons would hold 1.31×10¹⁵ per cm³. The density-of-states mass is therefore (1.00×10¹⁷/1.31×10¹⁵)^(2/3) = 18.0 mₑ.

With four different tenths of the k-points left out of the fit, though never the two at the edges, the conductivity mass is 11900, 11850, 11910 and 11840. Its largest change, 78 mₑ, is taken as the error from the sampling. BoltzTraP2's four fits and sums, for both carriers, took 6 s on 4 CPUs (AMD EPYC).

Hotter carriers reach further from the edge, where a band is no longer a parabola and other valleys begin:

| Carriers | T (K) | Lightest | Middle | Heaviest | Conductivity mass | Density-of-states mass |
| --- | --- | --- | --- | --- | --- | --- |
| holes | 300 | over 30 | over 30 | over 30 | over 30 | 15.0 |
| holes | 600 | over 30 | over 30 | over 30 | over 30 | 9.01 |
| holes | 900 | over 30 | over 30 | over 30 | over 30 | 6.51 |
| electrons | 300 | over 30 | over 30 | over 30 | over 30 | 18.0 |
| electrons | 600 | over 30 | over 30 | over 30 | over 30 | 10.8 |
| electrons | 900 | over 30 | over 30 | over 30 | over 30 | 8.05 |

### The undoped crystal

A band holds carriers as N = 2(m kT/2πħ²)^(3/2) levels at its edge would, with m the density-of-states mass above. Heat then excites nᵢ = √(N_c N_v) exp(−E_g/2kT) of each kind. The gap is 1.104 eV, as these bands have it, and is kept at its value for atoms at rest.

| T (K) | N_c (per cm³) | N_v (per cm³) | E_g/2kT | nᵢ (per cm³) | Fermi level above the valence top (eV) |
| --- | --- | --- | --- | --- | --- |
| 300 | 1.91×10²¹ | 1.46×10²¹ | 21.35 | 8.90×10¹¹ | 0.548 |
| 600 | 2.52×10²¹ | 1.92×10²¹ | 10.68 | 5.08×10¹⁶ | 0.545 |
| 900 | 2.98×10²¹ | 2.17×10²¹ | 7.12 | 2.06×10¹⁸ | 0.540 |

### Limits

A mass's error bar is its largest change when a tenth of the k-points is left out of the fit. That covers the sampling alone, and not the functional or the model. Spin–orbit coupling is left out of F1-1, though heavy elements make up much of a band edge in the run that relaxed the cell, so that side's mass is uncertain. Spin–orbit coupling is left out, though it's strong in the open f shell of Ce. So the moments are of spin alone, and wherever f states carry the current these values may be off by far more than their error bars. Any open shell's filling is the one in which the run settled, and wasn't compared with others. No Boltzmann mobility is given. Moments that heat has disordered would scatter the carriers and change their bands, which this calculation leaves out. Whether the crystal can be doped is a question for its defects.

## Thermoelectric transport in CeV3SbF20 (F1)

The bands are VASP's, in r²SCAN, with a Hubbard U where the polymorph has one.

The values are those of state F1-1, which stands for the polymorph. The bands, and any rates of scattering, are those of the calculation of the carriers.

### From the bands alone

The Seebeck coefficient S is the mean entropy that a carrier takes with it, over its charge. It depends on how the time between collisions changes with energy, and not on its size, so with few carriers, all of one kind, the bands nearly settle it. Rigid bands are filled to each doping. Two simple models show how much it hangs on the scattering: one time for all carriers, and a rate in proportion to the density of states, as sound waves give. σ/τ is the conductivity for each second of that one time. A mean S is tr(σS)/tr σ, in which each direction counts by its conductivity, so off-diagonal terms can put it outside the three entries shown. The second model's rate can turn the sign of S, which is that model's doing and no prediction. Where heat excites about as many carriers as the doping gives, electrons and holes cancel in S, which then hangs on the gap and on the ratio of their times.

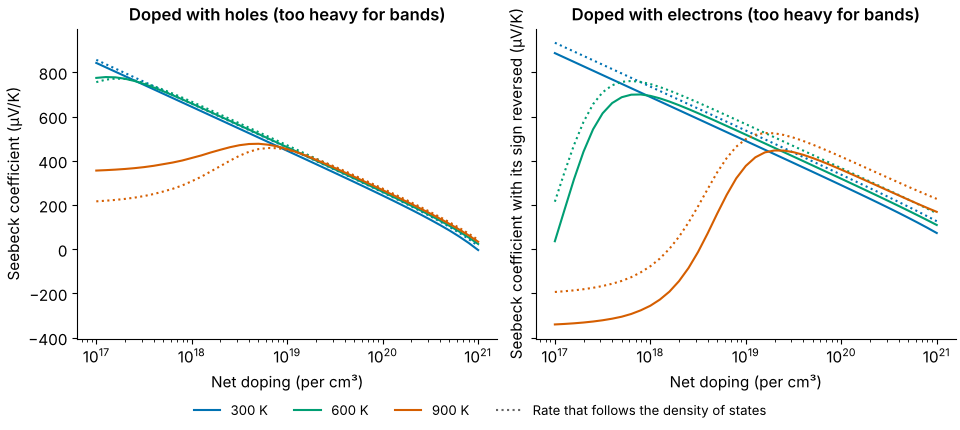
The Seebeck coefficient of CeV3SbF20 (F1) from its bands alone, for grains side by side. Solid lines give every carrier the same time between collisions, and dotted ones a rate of scattering in proportion to the density of states. Where the carriers are too heavy for bands, the values are only formal.

With holes, which are too heavy for band transport, so that these are formal values, BoltzTraP2's sums give the following, with S in μV/K:

| T (K) | Net doping per cm³ | Fermi level into the band (eV) | S xx | S yy | S zz | Mean S | Mean S in the second model | σ/τ (S/(m s)) |
| --- | --- | --- | --- | --- | --- | --- | --- | --- |
| 300 | 10¹⁷ | −0.248 | +842 | +853 | +862 | +842 | +856 | 1.41×10¹² |
| 300 | 3×10¹⁷ | −0.219 | +748 | +758 | +767 | +748 | +762 | 4.24×10¹² |
| 300 | 10¹⁸ | −0.188 | +644 | +654 | +664 | +644 | +658 | 1.41×10¹³ |
| 300 | 3×10¹⁸ | −0.160 | +549 | +560 | +569 | +549 | +563 | 4.23×10¹³ |
| 300 | 10¹⁹ | −0.129 | +445 | +456 | +465 | +445 | +459 | 1.40×10¹⁴ |
| 300 | 3×10¹⁹ | −0.100 | +349 | +360 | +370 | +349 | +364 | 4.16×10¹⁴ |
| 300 | 10²⁰ | −0.068 | +243 | +254 | +264 | +243 | +257 | 1.32×10¹⁵ |
| 300 | 3×10²⁰ | −0.037 | +139 | +153 | +165 | +139 | +154 | 3.44×10¹⁵ |
| 300 | 10²¹ | +0.006 | −4 | +23 | +45 | −4 | +15 | 6.17×10¹⁵ |
| 600 | 10¹⁷ | −0.500 | +797 | −871 | −907 | +775 | +755 | 7.42×10¹¹ |
| 600 | 3×10¹⁷ | −0.452 | +754 | −374 | −519 | +750 | +754 | 1.83×10¹² |
| 600 | 10¹⁸ | −0.391 | +659 | +408 | +327 | +659 | +667 | 5.91×10¹² |
| 600 | 3×10¹⁸ | −0.334 | +565 | +541 | +536 | +565 | +574 | 1.77×10¹³ |
| 600 | 10¹⁹ | −0.272 | +461 | +469 | +477 | +461 | +470 | 5.87×10¹³ |
| 600 | 3×10¹⁹ | −0.214 | +366 | +376 | +385 | +366 | +375 | 1.74×10¹⁴ |
| 600 | 10²⁰ | −0.151 | +260 | +271 | +280 | +260 | +268 | 5.58×10¹⁴ |
| 600 | 3×10²⁰ | −0.090 | +158 | +170 | +180 | +158 | +167 | 1.49×10¹⁵ |
| 600 | 10²¹ | −0.009 | +24 | +41 | +53 | +24 | +34 | 3.06×10¹⁵ |
| 900 | 10¹⁷ | −0.538 | +427 | −663 | −666 | +356 | +216 | 9.37×10¹² |
| 900 | 3×10¹⁷ | −0.534 | +437 | −665 | −668 | +370 | +239 | 9.67×10¹² |
| 900 | 10¹⁸ | −0.521 | +464 | −670 | −676 | +413 | +307 | 1.09×10¹³ |
| 900 | 3×10¹⁸ | −0.487 | +494 | −662 | −678 | +469 | +418 | 1.55×10¹³ |
| 900 | 10¹⁹ | −0.414 | +457 | −443 | −509 | +453 | +450 | 3.76×10¹³ |
| 900 | 3×10¹⁹ | −0.331 | +372 | +69 | +6 | +372 | +377 | 1.07×10¹⁴ |
| 900 | 10²⁰ | −0.236 | +267 | +238 | +234 | +267 | +274 | 3.43×10¹⁴ |
| 900 | 3×10²⁰ | −0.144 | +166 | +171 | +178 | +166 | +173 | 9.24×10¹⁴ |
| 900 | 10²¹ | −0.025 | +34 | +45 | +53 | +34 | +42 | 2.00×10¹⁵ |

With four different tenths of the k-points left out of the fit, the mean S at 300 K and 10¹⁹ holes per cm³ is +445.0, +445.0, +445.0 and +445.0.

With electrons, which are too heavy for band transport, so that these are formal values, BoltzTraP2's sums give the following, with S in μV/K:

| T (K) | Net doping per cm³ | Fermi level into the band (eV) | S xx | S yy | S zz | Mean S | Mean S in the second model | σ/τ (S/(m s)) |
| --- | --- | --- | --- | --- | --- | --- | --- | --- |
| 300 | 10¹⁷ | −0.255 | −880 | −917 | −882 | −887 | −934 | 2.38×10¹¹ |
| 300 | 3×10¹⁷ | −0.226 | −785 | −822 | −787 | −792 | −839 | 7.14×10¹¹ |
| 300 | 10¹⁸ | −0.195 | −681 | −718 | −684 | −688 | −735 | 2.38×10¹² |
| 300 | 3×10¹⁸ | −0.167 | −587 | −624 | −589 | −593 | −640 | 7.14×10¹² |
| 300 | 10¹⁹ | −0.136 | −483 | −520 | −485 | −490 | −537 | 2.37×10¹³ |
| 300 | 3×10¹⁹ | −0.107 | −388 | −425 | −390 | −395 | −442 | 7.06×10¹³ |
| 300 | 10²⁰ | −0.075 | −282 | −319 | −285 | −289 | −337 | 2.29×10¹⁴ |
| 300 | 3×10²⁰ | −0.045 | −184 | −220 | −186 | −191 | −240 | 6.34×10¹⁴ |
| 300 | 10²¹ | −0.005 | −66 | −97 | −69 | −73 | −127 | 1.56×10¹⁵ |
| 600 | 10¹⁷ | −0.514 | +159 | −907 | −891 | −36 | −215 | 2.75×10¹¹ |
| 600 | 3×10¹⁷ | −0.466 | −503 | −832 | −814 | −599 | −698 | 4.31×10¹¹ |
| 600 | 10¹⁸ | −0.405 | −678 | −732 | −714 | −693 | −747 | 1.25×10¹² |
| 600 | 3×10¹⁸ | −0.348 | −614 | −637 | −619 | −619 | −667 | 3.71×10¹² |
| 600 | 10¹⁹ | −0.286 | −514 | −533 | −515 | −518 | −565 | 1.23×10¹³ |
| 600 | 3×10¹⁹ | −0.229 | −419 | −438 | −420 | −423 | −471 | 3.67×10¹³ |
| 600 | 10²⁰ | −0.165 | −315 | −334 | −316 | −319 | −367 | 1.20×10¹⁴ |
| 600 | 3×10²⁰ | −0.105 | −218 | −236 | −219 | −221 | −271 | 3.40×10¹⁴ |
| 600 | 10²¹ | −0.030 | −106 | −122 | −107 | −110 | −163 | 9.16×10¹⁴ |
| 900 | 10¹⁷ | −0.563 | +416 | −661 | −664 | +340 | +193 | 9.10×10¹² |
| 900 | 3×10¹⁷ | −0.559 | +403 | −658 | −661 | +323 | +168 | 8.86×10¹² |
| 900 | 10¹⁸ | −0.546 | +353 | −649 | −651 | +255 | +77 | 8.15×10¹² |
| 900 | 3×10¹⁸ | −0.512 | +158 | −620 | −619 | +30 | −177 | 7.35×10¹² |
| 900 | 10¹⁹ | −0.439 | −309 | −543 | −542 | −377 | −498 | 1.06×10¹³ |
| 900 | 3×10¹⁹ | −0.356 | −437 | −452 | −451 | −441 | −508 | 2.70×10¹³ |
| 900 | 10²⁰ | −0.261 | −367 | −348 | −347 | −360 | −418 | 8.67×10¹³ |
| 900 | 3×10²⁰ | −0.172 | −277 | −252 | −252 | −268 | −326 | 2.49×10¹⁴ |
| 900 | 10²¹ | −0.063 | −184 | −142 | −148 | −169 | −228 | 7.13×10¹⁴ |

With four different tenths of the k-points left out of the fit, the mean S at 300 K and 10¹⁹ electrons per cm³ is −488.9, −489.3, −489.5 and −489.5.

### Limits

The error bar on a Seebeck coefficient from the bands alone is its largest change when a tenth of the k-points is left out of the fit. That covers the sampling alone, and not the functional or the model. Spin–orbit coupling is left out of F1-1, though heavy elements make up much of a band edge in the run that relaxed the cell, so that side's mass is uncertain. U − J is 3.7 eV on V d, as fixed by matching HSE06's gap in this compound; 3.5 eV on Ce f, as fixed by matching HSE06's moment in this compound. The moments were started opposed, as in the lowest of the calculated orders, and the cell ended with 0.0 μB. That state is kept at every temperature. Spin–orbit coupling is left out, though it's strong in the open f shell of Ce. So the moments are of spin alone, and wherever f states carry the current these values may be off by far more than their error bars. Any open shell's filling is the one in which the run settled, and wasn't compared with others. No power factor is given. Moments that heat has disordered would scatter the carriers and change their bands, which this calculation leaves out. The holes are so heavy that they may hop, and the Seebeck coefficient of a band then doesn't apply. The electrons are so heavy that they may hop, and the Seebeck coefficient of a band then doesn't apply. The bands are taken as rigid, and as they are at 0 K. Whether the crystal can be doped so far, or survives these temperatures, isn't decided here.
